# Simulated properties of Sr5Ti9Hg3PbO27, polymorph F3 (part 4 of 4)

The nominal charges in Sr5Ti9Hg3PbO27 are Sr +2, Ti +4, Hg +2, Pb +2 and O -2. A structure search gave the polymorphs and their orderings their names. “The learned potential” is the interatomic potential of that search. PET-MAD and PET-OMat are open learned potentials, and are named wherever they're used. These logs supplement a report on the compound, whose other calculations supply the inputs that aren't derived here.

F3-13, an ordering of polymorph F3, as relaxed in r²SCAN+rVV10 with no U, in fractional coordinates:
P1; a 5.498, b 8.646, c 11.743, α 89.3, β 89.9, γ 71.5
Sr 0.830 0.525 0.447
Sr 0.284 0.626 0.223
Sr 0.070 0.071 0.340
Sr 0.503 0.185 0.119
Sr 0.947 0.291 0.895
Ti 0.213 0.747 0.505
Ti 0.675 0.853 0.284
Ti 0.121 0.960 0.062
Ti 0.893 0.403 0.175
Ti 0.345 0.517 0.947
Ti 0.770 0.639 0.725
Ti 0.549 0.072 0.840
Ti 0.991 0.185 0.620
Ti 0.463 0.295 0.401
Hg 0.385 0.412 0.672
Hg 0.162 0.851 0.781
Hg 0.604 0.963 0.559
Pb 0.734 0.739 0.007
O 0.618 0.557 0.841
O 0.408 0.305 0.877
O 0.835 0.032 0.932
O 0.906 0.725 0.587
O 0.960 0.404 0.665
O 0.707 0.164 0.705
O 0.464 0.784 0.397
O 0.309 0.508 0.449
O 0.772 0.254 0.486
O 0.306 0.194 0.516
O 0.106 0.961 0.550
O 0.471 0.648 0.620
O 0.651 0.360 0.276
O 0.573 0.072 0.327
O 0.975 0.790 0.370
O 0.105 0.464 0.049
O 0.991 0.184 0.115
O 0.363 0.906 0.180
O 0.863 0.908 0.153
O 0.773 0.628 0.217
O 0.159 0.344 0.283
O 0.352 0.029 0.963
O 0.237 0.740 0.004
O 0.604 0.450 0.053
O 0.212 0.087 0.746
O 0.648 0.856 0.777
O 0.092 0.620 0.812
Sr has 11 or 12 O at 2.50–3.03 Å; Ti has 6 O at 1.83–2.14 Å; Hg has 2 or 7 O at 2.18–2.77 Å (uncounted ones from 2.65); Pb has 12 O at 2.51–2.99 Å.
By those neighbours, the Sr polyhedra share corners and faces with one another and form a three-dimensional network; the Ti polyhedra share corners with one another and form a three-dimensional network; the Hg polyhedra share corners with one another and form isolated groups; the Pb polyhedra share corners with one another and form chains. All the bonds between cations and anions together form a three-dimensional network.

A calculation below may use another cell or other axes, or relax the structure again.

## Dopants and hydrogen in polymorph F3 of Sr₅Ti₉Hg₃PbO₂₇

### The set-up

A dopant is useful if it takes a site as an ion of another charge, and leaves its spare electron or hole in a band. For each of the crystal's ions, the ion of one charge more or less that is nearest to it in tabulated radius, from a list of common dopants, was tried where one was near enough. Hydrogen, which gets into most crystals, was put between the sites.

The supercell of 90 atoms, the settings of VASP's r²SCAN+rVV10, the formation energy and the crystal's chemical potentials are those of the native point defects. There the perfect cell's energy was −1357.6138 eV, and HSE06's band edges gave E_v = 2.666 eV and a gap of 3.20 eV.

### The dopants' chemical potentials

Each dopant is as rich as it can be without forming its pure element, or one of a few of its binaries with the crystal's elements. Unlike the crystal's own competing phases, these keep their calculated energies. Its other compounds weren't calculated, and any that form first would raise its formation energy, so these values favour dissolving it. The transition levels don't depend on that. A substitute was tried ionised and neutral, and with one more carrier if the neutral one kept its first, since two carriers together can be cheaper than one.

VASP's last line for each pure dopant is this, with the cell that it's for.

```
Na1     1 F= -.32843967E+01 E0= -.32835532E+01  d E =-.168686E-02
La2     1 F= -.59036755E+02 E0= -.59027918E+02  d E =-.176738E-01
Ga4     1 F= -.44131874E+02 E0= -.44129737E+02  d E =-.427402E-02
Ag1     1 F= -.21035940E+02 E0= -.21035164E+02  d E =-.155172E-02
Nb1     1 F= -.24539908E+02 E0= -.24535747E+02  d E =-.832239E-02
H2      1 F= -.68199768E+01 E0= -.68199768E+01  d E =-.303716E-40
```

So for each atom they have −3.2836 eV for Na, −29.5140 eV for La, −11.0324 eV for Ga, −21.0352 eV for Ag, −24.5357 eV for Nb and −3.4100 eV for H.

For the binaries it printed these.

```
O1Na2       1 F= -.16565079E+02 E0= -.16565079E+02  d E =-.131667E-28
Na6O6       1 F= -.69383817E+02 E0= -.69383817E+02  d E =-.191874E-36
Na4O8       1 F= -.69352452E+02 E0= -.69300272E+02  d E =-.104358E+00  mag=     4.0000
La2O3       1 F= -.95201155E+02 E0= -.95201155E+02  d E =-.177122E-37
Ga4O6       1 F= -.99992751E+02 E0= -.99992751E+02  d E =-.271816E-30
O2Ag4       1 F= -.96500126E+02 E0= -.96500126E+02  d E =-.935247E-18
O2Ag6       1 F= -.13889612E+03 E0= -.13889276E+03  d E =-.672092E-02
Ag2O2       1 F= -.54335470E+02 E0= -.54331093E+02  d E =-.875395E-02
Nb4O10      1 F= -.19434357E+03 E0= -.19434357E+03  d E =-.700068E-46
Sr4H8       1 F= -.94825084E+02 E0= -.94825084E+02  d E =-.218587E-41
Ti1H2       1 F= -.21200422E+02 E0= -.21198103E+02  d E =-.463830E-02
Ti2H2       1 F= -.33947410E+02 E0= -.33943378E+02  d E =-.806403E-02
H8O4        1 F= -.62948290E+02 E0= -.62948290E+02  d E =-.252771E-42
```

A binary D_m X_n with a formation energy ΔH from the pure elements allows at most Δμ(D) = (ΔH − n Δμ(X))/m.

| Binary | ΔH (eV for its formula) | Most Δμ of the dopant, O-rich (eV) | Most Δμ of the dopant, O-poor (eV) |
|---|---|---|---|
| Na₂O | −4.32 | −2.11 | −1.74 |
| NaO | −2.60 | −2.50 | −1.76 |
| NaO₂ | −2.69 | −2.48 | −1.00 |
| La₂O₃ | −19.15 | −9.42 | −8.31 |
| Ga₂O₃ | −10.90 | −5.29 | −4.18 |
| Ag₂O | −0.50 | −0.20 | 0.17 |
| Ag₃O | −0.66 | −0.19 | 0.06 |
| AgO | −0.45 | −0.35 | 0.39 |
| Nb₂O₅ | −19.72 | −9.60 | −7.75 |
| SrH₂ | −2.05 | 2.69 | 2.32 |
| TiH₂ | −1.68 | 4.10 | 3.36 |
| TiH | −0.87 | 9.03 | 7.55 |
| H₂O | −3.24 | −1.57 | −1.20 |

The lowest limit counts, and the pure element's is 0.

| Dopant | Δμ, O-rich (eV) | Δμ, O-poor (eV) |
|---|---|---|
| Na | −2.50, by NaO | −1.76, by NaO |
| La | −9.42, by La₂O₃ | −8.31, by La₂O₃ |
| Ga | −5.29, by Ga₂O₃ | −4.18, by Ga₂O₃ |
| Ag | −0.35, by AgO | 0.00, by Ag |
| Nb | −9.60, by Nb₂O₅ | −7.75, by Nb₂O₅ |
| H | −1.57, by H₂O | −1.20, by H₂O |

### Choosing each dopant's site

Each was first relaxed on every distinct site, neutral, in the potential PET-MAD, which returned these energies in eV. A star marks a relaxation that hadn't ended. An element's distinct sites are numbered, and so are the voids between the atoms, the widest first.

| Dopant | Sites |
|---|---|
| Na-on-Hg substitute | Hg1 −727.097; Hg2 −727.154; Hg3 −727.199 |
| La-on-Hg substitute | Hg1 −736.102; Hg2 −736.174; Hg3 −736.183 |
| Ga-on-Ti substitute | Ti1 −714.302; Ti2 −714.167; Ti3 −714.190; Ti4 −714.226; Ti5 −714.255; Ti6 −714.419; Ti7 −714.259; Ti8 −714.418; Ti9 −714.293 |
| Ag-on-Sr substitute | Sr1 −717.521; Sr2 −717.420; Sr3 −717.445; Sr4 −717.412; Sr5 −717.468 |
| Nb-on-Ti substitute | Ti1 −725.016; Ti2 −724.991; Ti3 −724.995; Ti4 −724.987; Ti5 −725.025; Ti6 −725.004; Ti7 −725.048; Ti8 −725.001; Ti9 −724.992 |
| Ag-on-Pb substitute | Pb1 −719.980 |
| H interstitial | void 1 −726.159; void 2 −725.168; void 3 −725.715; void 4 −726.059; void 5 −725.212; void 6 −725.805; void 7 −725.895; void 8 −725.787 |

Together these 38 relaxations took 3 min of wall time on 60 CPU cores.

### The dopants, one by one

Each cell's orbitals, correction and error bar are found as for the native defects.

#### The Na-on-Hg substitute, on site Hg3

##### Charge +1, started with one Pb oxidised by two

VASP printed this energy after each step of the relaxation, in eV, and then these last iterations.

```
   1 F= -.13109386E+04 E0= -.13109386E+04  d E =-.135236E-12
   1 F= -.13166146E+04 E0= -.13166146E+04  d E =-.131661E+04
   2 F= -.13172735E+04 E0= -.13172735E+04  d E =-.131727E+04
   3 F= -.13176218E+04 E0= -.13176218E+04  d E =-.131762E+04
   4 F= -.13177012E+04 E0= -.13177012E+04  d E =-.131770E+04
   5 F= -.13177805E+04 E0= -.13177805E+04  d E =-.131778E+04
   6 F= -.13178030E+04 E0= -.13178030E+04  d E =-.131780E+04
   7 F= -.13178200E+04 E0= -.13178200E+04  d E =-.131782E+04
   8 F= -.13178266E+04 E0= -.13178266E+04  d E =-.131783E+04
   9 F= -.13178313E+04 E0= -.13178313E+04  d E =-.131783E+04
  10 F= -.13178333E+04 E0= -.13178333E+04  d E =-.131783E+04
  11 F= -.13178342E+04 E0= -.13178342E+04  d E =-.131783E+04
  12 F= -.13178346E+04 E0= -.13178346E+04  d E =-.131783E+04
   1 F= -.13178350E+04 E0= -.13178350E+04  d E =-.229498E-35

       N       E                     dE             d eps       ncg     rms          rms(c)
...
DAV:   2    -0.131785796772E+04    0.33667E-01   -0.31300E-01   800   0.179E+00    0.904E-01
DAV:   3    -0.131783944662E+04    0.18521E-01   -0.45136E-02  1000   0.776E-01    0.459E-01
DAV:   4    -0.131783648785E+04    0.29588E-02   -0.73097E-02   952   0.690E-01    0.359E-01
DAV:   5    -0.131783563338E+04    0.85447E-03   -0.13779E-02   864   0.295E-01    0.274E-01
DAV:   6    -0.131783493406E+04    0.69932E-03   -0.11035E-02   880   0.211E-01    0.107E-01
DAV:   7    -0.131783496443E+04   -0.30369E-04   -0.11723E-03   664   0.102E-01
   1 F= -.13178350E+04 E0= -.13178350E+04  d E =-.229498E-35

  free  energy   TOTEN  =     -1317.83496443 eV
  energy  without entropy=    -1317.83496443  energy(sigma->0) =    -1317.83496443
```

It has 2 holes more than the nominal charges would give. It started from the atoms of charge 0, with that cation's neighbours drawn in. In 14 steps F fell by 6.90 eV, E0 ended at −1317.8350 eV, and the largest force ended at 0.025 eV/Å. Its electrons are even in number, and this run had no unpaired spins. The relaxation and the second sampling of k took 23 min of wall time on 16 CPU cores.

Its atoms are O 1 to 54, Na 55, Ti 56 to 73, Sr 74 to 83, Hg 84 to 88 and Pb 89 to 90. These are the relaxed atoms nearest to the defect, and any others that moved far.

| Atom | From the defect (Å) | Offset x, y, z (Å) | Moved (Å) |
|---|---|---|---|
| Na55 (the defect's) | 0.00 | 0.00 0.00 0.00 | 0.08 |
| O31 | 2.54 | 1.18 −2.22 0.36 | 0.31 |
| O10 | 2.58 | −1.19 2.21 −0.60 | 0.36 |
| O6 | 2.60 | 1.14 1.61 1.70 | 0.07 |
| O53 | 2.64 | 0.02 −0.86 2.49 | 0.07 |
| O38 | 2.70 | −2.69 0.00 −0.16 | 0.09 |
| O11 | 2.70 | 2.70 −0.05 −0.05 | 0.09 |
| O14 | 2.76 | 0.05 0.84 −2.63 | 0.15 |
| O34 | 2.77 | −1.22 −1.55 −1.94 | 0.09 |
| O25 | 2.90 | −1.71 1.06 2.10 | 0.06 |
| O9 | 2.99 | 1.65 2.35 −0.82 | 0.10 |
| O39 | 3.02 | −1.50 −2.53 0.69 | 0.09 |
| O42 | 3.05 | 1.58 −1.42 −2.19 | 0.06 |
| Ti70 | 3.25 | 0.05 −2.68 1.85 | 0.01 |
| O26 | 5.86 | −5.32 −0.77 2.32 | 0.31 |
| O17 | 6.53 | 3.01 1.81 −5.50 | 0.37 |
| O1 | 6.55 | 4.66 −2.96 3.53 | 0.42 |
| O49 | 6.56 | 4.56 0.15 4.71 | 0.49 |
| O19 | 6.67 | −4.32 −0.73 −5.04 | 0.36 |
| Pb89 | 7.82 | 5.36 −1.84 5.39 | 0.39 |
| O43 | 7.90 | −4.27 −3.60 5.59 | 0.47 |

VASP's levels round the last filled one were these, in eV.

```
 k-point     1 :       0.2300   -0.2720   -0.3330
  band No.  band energies     occupation
    344       2.7629      2.00000
    345       2.8117      2.00000
    346       2.8573      2.00000
    347       2.9112      2.00000
    348       2.9299      2.00000
    349       2.9958      2.00000
    350       4.5377      0.00000
    351       5.6283      0.00000
    352       5.6987      0.00000
    353       5.8187      0.00000
    354       5.8780      0.00000
    355       5.9163      0.00000
```

The mean potential at the atoms differs from the perfect cell's so that +0.089 eV is added to each, and the perfect cell's highest filled level, 3.142 eV, is taken away. The shares are from VASP's projections on the atoms.

| Band | Level (eV) | Filling | Atoms spanned | Largest shares |
|---|---|---|---|---|
| 349 | −0.06 | 1.00 | 30.2 | O50 7%, O45 6%, O47 5% |
| 350 | 1.48 | 0.00 | 7.1 | Pb89 31%, O43 11%, O49 10% |

VASP's potentials at the atoms were these, in eV.

```
       1 -74.3477       2 -74.1345       3 -74.0883       4 -74.1778       5 -74.1481
       6 -74.3040       7 -74.1293       8 -73.8498       9 -74.0430      10 -74.1402
      11 -74.0514      12 -74.3811      13 -74.0727      14 -73.8425      15 -73.9114
      16 -74.1414      17 -74.0691      18 -73.7664      19 -74.2908      20 -74.0941
      21 -73.7784      22 -73.9935      23 -74.1708      24 -73.8522      25 -74.2341
      26 -74.2352      27 -74.2748      28 -74.0585      29 -73.9938      30 -74.0289
      31 -74.0561      32 -74.1090      33 -74.3412      34 -74.0400      35 -74.0069
      36 -73.9893      37 -74.2837      38 -74.0365      39 -74.3088      40 -74.0002
      41 -73.9622      42 -73.9125      43 -74.3537      44 -73.8102      45 -73.7818
      46 -74.1040      47 -73.8399      48 -73.9210      49 -74.3362      50 -74.0157
      51 -73.8750      52 -74.2123      53 -74.2021      54 -74.3377      55 -48.6503
      56 -58.2173      57 -58.0609      58 -58.2081      59 -58.1204      60 -58.1678
      61 -58.4779      62 -58.3412      63 -58.3988      64 -58.1329      65 -58.3462
      66 -58.1486      67 -58.1935      68 -58.1392      69 -58.2904      70 -58.3653
      71 -58.3401      72 -58.3907      73 -58.2500      74 -39.4464      75 -39.2846
      76 -39.3387      77 -39.3570      78 -39.2386      79 -39.4192      80 -39.4068
      81 -39.4146      82 -39.2639      83 -39.1694      84 -43.4990      85 -43.5495
      86 -43.6153      87 -43.4594      88 -43.5214      89 -99.0890      90 -98.3225
```

The point-charge model gives +0.013 eV for the images. Beyond 4.32 Å the 63 far atoms' potentials differ from the model's by +0.113 V, with a scatter of 0.158 V. So E_corr = 0.013 − (+1)(0.113) = −0.100 eV.

E_defect − E_perfect = −1317.8350 − (−1357.6138) = 39.779 eV.

With the second sampling of k the same atoms gave this.

```
   1 F= -.13177464E+04 E0= -.13177464E+04  d E =-.508837E-12
```

There the difference is −1317.7464 − (−1357.5574) = 39.811 eV. The error bar is √(0.032² + 0.158² + 0.001²), which is rounded to 0.16 eV.

Against the pure elements, with E_F = 0, E_f = 39.779 + (−0.100) + (−49.057) − (−3.284) + (+1)(2.666) = −3.43 ± 0.16 eV. It becomes −3.43 + (−0.71) − (−2.50) = −1.64 eV when O-rich and −3.43 + (0.03) − (−1.76) = −1.64 eV when O-poor.

##### Charge 0

VASP printed this energy after each step of the relaxation, in eV, and then these last iterations.

```
   1 F= -.13135320E+04 E0= -.13135310E+04  d E =-.183826E-02  mag=     1.0003
   1 F= -.13135618E+04 E0= -.13135618E+04  d E =-.131356E+04  mag=     1.0000
   2 F= -.13137578E+04 E0= -.13137568E+04  d E =-.131376E+04  mag=     1.0002
   3 F= -.13137741E+04 E0= -.13137717E+04  d E =-.131377E+04  mag=     0.9993
   4 F= -.13138096E+04 E0= -.13138070E+04  d E =-.131381E+04  mag=     0.9996
   5 F= -.13138123E+04 E0= -.13138123E+04  d E =-.131381E+04  mag=     1.0000
   6 F= -.13138801E+04 E0= -.13138801E+04  d E =-.131388E+04  mag=     0.9999
   7 F= -.13139036E+04 E0= -.13139036E+04  d E =-.131390E+04  mag=     1.0002
   8 F= -.13139295E+04 E0= -.13139295E+04  d E =-.131393E+04  mag=     1.0000
   9 F= -.13139567E+04 E0= -.13139567E+04  d E =-.131396E+04  mag=     1.0004
  10 F= -.13139611E+04 E0= -.13139611E+04  d E =-.131396E+04  mag=     1.0000
  11 F= -.13139904E+04 E0= -.13139904E+04  d E =-.131399E+04  mag=     1.0001
  12 F= -.13139993E+04 E0= -.13139993E+04  d E =-.131400E+04  mag=     0.9999
  13 F= -.13140097E+04 E0= -.13140097E+04  d E =-.131401E+04  mag=     1.0000
  14 F= -.13140126E+04 E0= -.13140126E+04  d E =-.131401E+04  mag=     1.0001
  15 F= -.13140183E+04 E0= -.13140183E+04  d E =-.131402E+04  mag=     1.0000
  16 F= -.13140201E+04 E0= -.13140201E+04  d E =-.131402E+04  mag=     1.0001
  17 F= -.13140223E+04 E0= -.13140223E+04  d E =-.131402E+04  mag=     1.0000
  18 F= -.13140248E+04 E0= -.13140248E+04  d E =-.131402E+04  mag=     0.9999
  19 F= -.13140256E+04 E0= -.13140256E+04  d E =-.131403E+04  mag=     1.0000
   1 F= -.13140277E+04 E0= -.13140277E+04  d E =-.374680E-13  mag=     1.0000

       N       E                     dE             d eps       ncg     rms          rms(c)
...
DAV:   4    -0.131403006350E+04    0.68694E-02   -0.13633E-01  1880   0.954E-01    0.466E-01
DAV:   5    -0.131402872328E+04    0.13402E-02   -0.27788E-02  1792   0.446E-01    0.367E-01
DAV:   6    -0.131402785789E+04    0.86539E-03   -0.22569E-02  1704   0.315E-01    0.173E-01
DAV:   7    -0.131402780845E+04    0.49438E-04   -0.27789E-03  1680   0.163E-01    0.114E-01
DAV:   8    -0.131402761563E+04    0.19283E-03   -0.13330E-03  1384   0.121E-01    0.526E-02
DAV:   9    -0.131402773960E+04   -0.12397E-03   -0.17512E-03  1560   0.834E-02
   1 F= -.13140277E+04 E0= -.13140277E+04  d E =-.374680E-13  mag=     1.0000

  free  energy   TOTEN  =     -1314.02773960 eV
  energy  without entropy=    -1314.02773960  energy(sigma->0) =    -1314.02773960
```

It has 1 hole more than the nominal charges would give. It started from PET-MAD's structure, with the bonds round one or two ions bent to hold the extra charge, slightly shaken. In 21 steps F fell by 0.50 eV, E0 ended at −1314.0277 eV, and the largest force ended at 0.034 eV/Å. The cell's moment is 1.00 μB. The relaxation and the second sampling of k took 48 min of wall time on 16 CPU cores.

Its atoms are O 1 to 54, Na 55, Ti 56 to 73, Sr 74 to 83, Hg 84 to 88 and Pb 89 to 90. These are the relaxed atoms nearest to the defect, and any others that moved far or hold much spin, with the moments that VASP found in their spheres.

| Atom | From the defect (Å) | Offset x, y, z (Å) | Moved (Å) | Moment (μB) |
|---|---|---|---|---|
| Na55 (the defect's) | 0.00 | 0.00 0.00 0.00 | 0.05 | 0.00 |
| O31 | 2.55 | 1.16 −2.25 0.35 | 0.33 | 0.00 |
| O10 | 2.58 | −1.18 2.23 −0.57 | 0.37 | 0.00 |
| O53 | 2.61 | 0.03 −0.85 2.46 | 0.12 | 0.00 |
| O11 | 2.62 | 2.62 −0.04 −0.05 | 0.11 | 0.00 |
| O38 | 2.63 | −2.63 −0.01 −0.16 | 0.17 | 0.00 |
| O6 | 2.64 | 1.12 1.66 1.72 | 0.03 | 0.00 |
| O14 | 2.72 | 0.03 0.83 −2.59 | 0.16 | 0.00 |
| O34 | 2.78 | −1.23 −1.59 −1.92 | 0.12 | 0.00 |
| O25 | 2.95 | −1.75 1.03 2.13 | 0.04 | 0.00 |
| O9 | 3.01 | 1.66 2.37 −0.83 | 0.06 | 0.00 |
| O42 | 3.06 | 1.57 −1.43 −2.20 | 0.04 | 0.00 |
| O39 | 3.06 | −1.53 −2.55 0.72 | 0.07 | 0.00 |
| Ti70 | 3.26 | 0.04 −2.68 1.86 | 0.02 | 0.00 |
| O1 | 6.33 | 1.79 5.02 3.41 | 0.15 | 0.10 |
| O49 | 6.47 | 4.41 0.38 4.73 | 0.22 | 0.13 |
| O19 | 6.53 | −4.28 −0.63 −4.89 | 0.18 | 0.15 |
| Pb89 | 7.80 | −5.49 −1.78 5.24 | 0.15 | 0.17 |
| O43 | 8.02 | −4.20 −3.80 5.68 | 0.25 | 0.16 |

VASP's levels round the last filled one were these, in eV.

```
 spin component 1
 k-point     1 :       0.2300   -0.2720   -0.3330
  band No.  band energies     occupation
    345       2.8305      1.00000
    346       2.8780      1.00000
    347       2.9014      1.00000
    348       2.9556      1.00000
    349       2.9791      1.00000
    350       3.1944      1.00000
    351       5.6031      0.00000
    352       5.6774      0.00000
    353       5.8033      0.00000
    354       5.8969      0.00000
    355       5.9254      0.00000
    356       5.9688      0.00000
 spin component 2
 k-point     1 :       0.2300   -0.2720   -0.3330
  band No.  band energies     occupation
    344       2.8366      1.00000
    345       2.8635      1.00000
    346       2.8996      1.00000
    347       2.9233      1.00000
    348       2.9726      1.00000
    349       2.9925      1.00000
    350       3.6593      0.00000
    351       5.6038      0.00000
    352       5.6799      0.00000
    353       5.8040      0.00000
    354       5.8975      0.00000
    355       5.9261      0.00000
```

The mean potential at the atoms differs from the perfect cell's so that +0.066 eV is added to each, and the perfect cell's highest filled level, 3.142 eV, is taken away. The shares are from VASP's projections on the atoms.

| Spin | Band | Level (eV) | Filling | Atoms spanned | Largest shares |
|---|---|---|---|---|---|
| up | 350 | 0.12 | 1.00 | 12.7 | Pb89 20%, O19 10%, O43 10% |
| up | 351 | 2.53 | 0.00 | 22.7 | Ti70 8%, Ti62 8%, Ti61 6% |
| down | 349 | −0.08 | 1.00 | 38.4 | O44 5%, O47 5%, O45 5% |
| down | 350 | 0.58 | 0.00 | 8.9 | Pb89 23%, O43 14%, O19 13% |

E_defect − E_perfect = −1314.0277 − (−1357.6138) = 43.586 eV.

With the second sampling of k the same atoms gave this.

```
   1 F= -.13139531E+04 E0= -.13139531E+04  d E =-.302800E-13  mag=     1.0000
```

There the difference is −1313.9531 − (−1357.5574) = 43.604 eV. The error bar is √(0.018² + 0.002²), which is rounded to 0.02 eV.

Against the pure elements, with E_F = 0, E_f = 43.586 + (−49.057) − (−3.284) = −2.19 ± 0.02 eV. It becomes −2.19 + (−0.71) − (−2.50) = −0.40 eV when O-rich and −2.19 + (0.03) − (−1.76) = −0.40 eV when O-poor.

##### Charge −1

VASP printed this energy after each step of the relaxation, in eV, and then these last iterations.

```
   1 F= -.13099722E+04 E0= -.13099722E+04  d E =-.133964E-19
   1 F= -.13100677E+04 E0= -.13100677E+04  d E =-.131007E+04
   2 F= -.13106237E+04 E0= -.13106237E+04  d E =-.131062E+04
   3 F= -.13106508E+04 E0= -.13106508E+04  d E =-.131065E+04
   4 F= -.13107044E+04 E0= -.13107044E+04  d E =-.131070E+04
   5 F= -.13107245E+04 E0= -.13107245E+04  d E =-.131072E+04
   6 F= -.13107409E+04 E0= -.13107409E+04  d E =-.131074E+04
   7 F= -.13107468E+04 E0= -.13107468E+04  d E =-.131075E+04
   8 F= -.13107513E+04 E0= -.13107513E+04  d E =-.131075E+04
   9 F= -.13107533E+04 E0= -.13107533E+04  d E =-.131075E+04
  10 F= -.13107548E+04 E0= -.13107548E+04  d E =-.131075E+04
  11 F= -.13107558E+04 E0= -.13107558E+04  d E =-.131076E+04
  12 F= -.13107566E+04 E0= -.13107566E+04  d E =-.131076E+04
   1 F= -.13107572E+04 E0= -.13107572E+04  d E =-.151838E-39

       N       E                     dE             d eps       ncg     rms          rms(c)
...
DAV:   4    -0.131076022956E+04    0.66638E-02   -0.17723E-01   904   0.979E-01    0.513E-01
DAV:   5    -0.131075814031E+04    0.20892E-02   -0.29597E-02   904   0.457E-01    0.408E-01
DAV:   6    -0.131075780222E+04    0.33809E-03   -0.39233E-02   848   0.386E-01    0.238E-01
DAV:   7    -0.131075726976E+04    0.53246E-03   -0.63716E-03   848   0.216E-01    0.132E-01
DAV:   8    -0.131075716536E+04    0.10439E-03   -0.27515E-03   776   0.130E-01    0.610E-02
DAV:   9    -0.131075723098E+04   -0.65620E-04   -0.77852E-04   632   0.662E-02
   1 F= -.13107572E+04 E0= -.13107572E+04  d E =-.151838E-39

  free  energy   TOTEN  =     -1310.75723098 eV
  energy  without entropy=    -1310.75723098  energy(sigma->0) =    -1310.75723098
```

At this charge every ion could keep its nominal one. It started from the perfect crystal's positions, slightly shaken. In 14 steps F fell by 0.79 eV, E0 ended at −1310.7572 eV, and the largest force ended at 0.033 eV/Å. Its electrons are even in number, and this run had no unpaired spins. The relaxation and the second sampling of k took 21 min of wall time on 16 CPU cores.

Its atoms are O 1 to 54, Na 55, Ti 56 to 73, Sr 74 to 83, Hg 84 to 88 and Pb 89 to 90. These are the relaxed atoms nearest to the defect, and any others that moved far.

| Atom | From the defect (Å) | Offset x, y, z (Å) | Moved (Å) |
|---|---|---|---|
| Na55 (the defect's) | 0.00 | 0.00 0.00 0.00 | 0.02 |
| O11 | 2.55 | 2.55 −0.04 −0.02 | 0.14 |
| O31 | 2.56 | 1.13 −2.27 0.37 | 0.34 |
| O10 | 2.59 | −1.20 2.24 −0.52 | 0.38 |
| O53 | 2.61 | 0.03 −0.84 2.47 | 0.16 |
| O38 | 2.62 | −2.62 −0.01 −0.13 | 0.21 |
| O14 | 2.68 | 0.02 0.83 −2.55 | 0.16 |
| O6 | 2.69 | 1.08 1.71 1.77 | 0.05 |
| O34 | 2.76 | −1.26 −1.59 −1.88 | 0.12 |
| O9 | 3.00 | 1.64 2.38 −0.80 | 0.05 |
| O25 | 3.01 | −1.79 1.02 2.19 | 0.03 |
| O42 | 3.03 | 1.55 −1.44 −2.17 | 0.03 |
| O39 | 3.11 | −1.58 −2.57 0.77 | 0.05 |
| Ti70 | 3.27 | 0.02 −2.67 1.88 | 0.04 |

VASP's levels round the last filled one were these, in eV.

```
 k-point     1 :       0.2300   -0.2720   -0.3330
  band No.  band energies     occupation
    345       2.8988      2.00000
    346       2.9064      2.00000
    347       2.9240      2.00000
    348       2.9917      2.00000
    349       3.0078      2.00000
    350       3.1173      2.00000
    351       5.5885      0.00000
    352       5.6753      0.00000
    353       5.8101      0.00000
    354       5.8891      0.00000
    355       5.9492      0.00000
    356       5.9861      0.00000
```

The mean potential at the atoms differs from the perfect cell's so that +0.037 eV is added to each, and the perfect cell's highest filled level, 3.142 eV, is taken away. The shares are from VASP's projections on the atoms.

| Band | Level (eV) | Filling | Atoms spanned | Largest shares |
|---|---|---|---|---|
| 350 | 0.01 | 1.00 | 26.8 | O43 8%, O19 7%, Pb89 6% |
| 351 | 2.48 | 0.00 | 23.5 | Ti62 8%, Ti70 7%, Ti61 7% |

VASP's potentials at the atoms were these, in eV.

```
       1 -74.0598       2 -73.9877       3 -74.0373       4 -74.1926       5 -74.1699
       6 -74.2623       7 -73.8637       8 -73.8240       9 -74.0459      10 -74.0124
      11 -74.0264      12 -74.3320      13 -73.7530      14 -73.8636      15 -73.9079
      16 -73.9220      17 -73.7979      18 -73.9012      19 -73.8055      20 -73.8273
      21 -73.8354      22 -73.9170      23 -73.9581      24 -73.9267      25 -74.2571
      26 -74.1247      27 -74.3120      28 -73.9589      29 -73.9817      30 -74.0232
      31 -73.9176      32 -74.0481      33 -74.2347      34 -73.9196      35 -73.9411
      36 -73.9894      37 -74.2366      38 -74.0016      39 -74.3301      40 -73.8471
      41 -73.8521      42 -73.9434      43 -73.7950      44 -73.8334      45 -73.8755
      46 -73.8350      47 -73.8478      48 -73.8954      49 -73.8986      50 -73.9519
      51 -73.9161      52 -74.1960      53 -74.1033      54 -74.3239      55 -48.6919
      56 -58.2243      57 -58.0874      58 -58.0787      59 -58.0810      60 -58.2260
      61 -58.4073      62 -58.2915      63 -58.3807      64 -58.1239      65 -58.2565
      66 -58.0978      67 -58.0933      68 -58.1009      69 -58.2092      70 -58.3118
      71 -58.2456      72 -58.3372      73 -58.2092      74 -39.4227      75 -39.4999
      76 -39.4896      77 -39.5273      78 -39.3783      79 -39.4359      80 -39.5449
      81 -39.5158      82 -39.4953      83 -39.3363      84 -43.5394      85 -43.6549
      86 -43.6458      87 -43.5042      88 -43.7206      89 -98.3738      90 -98.3916
```

The point-charge model gives +0.013 eV for the images. Beyond 4.32 Å the 63 far atoms' potentials differ from the model's by +0.035 V, with a scatter of 0.051 V. So E_corr = 0.013 − (−1)(0.035) = +0.048 eV.

E_defect − E_perfect = −1310.7572 − (−1357.6138) = 46.857 eV.

With the second sampling of k the same atoms gave this.

```
   1 F= -.13106932E+04 E0= -.13106932E+04  d E =-.710649E-25
```

There the difference is −1310.6932 − (−1357.5574) = 46.864 eV. The error bar is √(0.008² + 0.051² + 0.001²), which is rounded to 0.05 eV.

Against the pure elements, with E_F = 0, E_f = 46.857 + (0.048) + (−49.057) − (−3.284) + (−1)(2.666) = −1.54 ± 0.05 eV. It becomes −1.54 + (−0.71) − (−2.50) = 0.26 eV when O-rich and −1.54 + (0.03) − (−1.76) = 0.26 eV when O-poor.

##### Its transition levels

Its lowest states cross where E_F = (−1.54 − (−3.43))/2 = 0.95 eV, from +1 to −1.

#### The La-on-Hg substitute, on site Hg3

##### Charge +1

VASP printed this energy after each step of the relaxation, in eV, and then these last iterations.

```
   1 F= -.13510205E+04 E0= -.13510205E+04  d E =-.104909E-12
   1 F= -.13514191E+04 E0= -.13514191E+04  d E =-.135142E+04
   2 F= -.13521267E+04 E0= -.13521267E+04  d E =-.135213E+04
   3 F= -.13521430E+04 E0= -.13521430E+04  d E =-.135214E+04
   4 F= -.13522543E+04 E0= -.13522543E+04  d E =-.135225E+04
   5 F= -.13522705E+04 E0= -.13522705E+04  d E =-.135227E+04
   6 F= -.13522921E+04 E0= -.13522921E+04  d E =-.135229E+04
   7 F= -.13522988E+04 E0= -.13522988E+04  d E =-.135230E+04
   8 F= -.13523044E+04 E0= -.13523044E+04  d E =-.135230E+04
   9 F= -.13523062E+04 E0= -.13523062E+04  d E =-.135231E+04
  10 F= -.13523086E+04 E0= -.13523086E+04  d E =-.135231E+04
  11 F= -.13523098E+04 E0= -.13523098E+04  d E =-.135231E+04
  12 F= -.13523114E+04 E0= -.13523114E+04  d E =-.135231E+04
  13 F= -.13523120E+04 E0= -.13523120E+04  d E =-.135231E+04
  14 F= -.13523132E+04 E0= -.13523132E+04  d E =-.135231E+04
  15 F= -.13523154E+04 E0= -.13523154E+04  d E =-.135232E+04
  16 F= -.13523162E+04 E0= -.13523162E+04  d E =-.135232E+04
  17 F= -.13523173E+04 E0= -.13523173E+04  d E =-.135232E+04
   1 F= -.13523178E+04 E0= -.13523178E+04  d E =-.315332E-29

       N       E                     dE             d eps       ncg     rms          rms(c)
...
DAV:   4    -0.135231907473E+04    0.16609E-02   -0.80901E-02  1144   0.668E-01    0.366E-01
DAV:   5    -0.135231779807E+04    0.12767E-02   -0.13026E-02  1104   0.324E-01    0.241E-01
DAV:   6    -0.135231798906E+04   -0.19099E-03   -0.14892E-02   944   0.259E-01    0.160E-01
DAV:   7    -0.135231776736E+04    0.22170E-03   -0.21711E-03   792   0.155E-01    0.994E-02
DAV:   8    -0.135231774843E+04    0.18938E-04   -0.22029E-03   792   0.114E-01    0.537E-02
DAV:   9    -0.135231775373E+04   -0.53033E-05   -0.29689E-04   416   0.602E-02
   1 F= -.13523178E+04 E0= -.13523178E+04  d E =-.315332E-29

  free  energy   TOTEN  =     -1352.31775373 eV
  energy  without entropy=    -1352.31775373  energy(sigma->0) =    -1352.31775373
```

At this charge every ion could keep its nominal one. It started from the perfect crystal's positions, slightly shaken. In 19 steps F fell by 1.30 eV, E0 ended at −1352.3177 eV, and the largest force ended at 0.038 eV/Å. Its electrons are even in number, and this run had no unpaired spins. The relaxation and the second sampling of k took 27 min of wall time on 16 CPU cores.

Its atoms are O 1 to 54, Ti 55 to 72, Sr 73 to 82, La 83, Hg 84 to 88 and Pb 89 to 90. These are the relaxed atoms nearest to the defect, and any others that moved far.

| Atom | From the defect (Å) | Offset x, y, z (Å) | Moved (Å) |
|---|---|---|---|
| La83 (the defect's) | 0.00 | 0.00 0.00 0.00 | 0.04 |
| O11 | 2.54 | 2.54 −0.03 −0.01 | 0.19 |
| O31 | 2.55 | 1.16 −2.24 0.35 | 0.33 |
| O38 | 2.56 | −2.55 0.05 −0.20 | 0.26 |
| O53 | 2.58 | 0.19 −0.80 2.44 | 0.25 |
| O10 | 2.58 | −1.11 2.28 −0.45 | 0.38 |
| O14 | 2.60 | 0.01 0.83 −2.46 | 0.28 |
| O6 | 2.64 | 1.10 1.68 1.72 | 0.07 |
| O34 | 2.69 | −1.20 −1.55 −1.85 | 0.11 |
| O39 | 2.86 | −1.47 −2.33 0.79 | 0.25 |
| O25 | 2.87 | −1.68 1.01 2.09 | 0.13 |
| O42 | 2.97 | 1.55 −1.38 −2.13 | 0.10 |
| O9 | 2.98 | 1.65 2.35 −0.81 | 0.09 |
| Ti69 | 3.32 | 0.06 −2.73 1.89 | 0.06 |

VASP's levels round the last filled one were these, in eV.

```
 k-point     1 :       0.2300   -0.2720   -0.3330
  band No.  band energies     occupation
    346       3.1196      2.00000
    347       3.1517      2.00000
    348       3.1878      2.00000
    349       3.2263      2.00000
    350       3.2668      2.00000
    351       3.3688      2.00000
    352       5.8519      0.00000
    353       5.9171      0.00000
    354       6.0541      0.00000
    355       6.1475      0.00000
    356       6.2111      0.00000
    357       6.2163      0.00000
```

The mean potential at the atoms differs from the perfect cell's so that −0.236 eV is added to each, and the perfect cell's highest filled level, 3.142 eV, is taken away. The shares are from VASP's projections on the atoms.

| Band | Level (eV) | Filling | Atoms spanned | Largest shares |
|---|---|---|---|---|
| 351 | −0.01 | 1.00 | 34.7 | O43 6%, Pb89 5%, O23 4% |
| 352 | 2.47 | 0.00 | 24.2 | Ti60 7%, Ti70 7%, Ti59 6% |

VASP's potentials at the atoms were these, in eV.

```
       1 -73.8018       2 -73.7450       3 -73.7862       4 -73.9897       5 -73.9440
       6 -73.9200       7 -73.6738       8 -73.6157       9 -73.6847      10 -73.7012
      11 -73.6994      12 -74.0714      13 -73.5781      14 -73.5882      15 -73.6716
      16 -73.6670      17 -73.5410      18 -73.6206      19 -73.5833      20 -73.5876
      21 -73.5830      22 -73.6959      23 -73.7073      24 -73.6830      25 -73.9519
      26 -73.8931      27 -74.0363      28 -73.7660      29 -73.7463      30 -73.7658
      31 -73.5926      32 -73.8808      33 -74.0362      34 -73.5989      35 -73.8018
      36 -73.7393      37 -74.0180      38 -73.7075      39 -73.9259      40 -73.6242
      41 -73.6257      42 -73.5785      43 -73.5984      44 -73.5961      45 -73.5966
      46 -73.6050      47 -73.6516      48 -73.6423      49 -73.6577      50 -73.7301
      51 -73.6566      52 -73.9095      53 -73.7711      54 -74.0576      55 -57.9289
      56 -57.8622      57 -57.8640      58 -57.8682      59 -57.9974      60 -58.1373
      61 -57.9673      62 -58.0842      63 -57.8407      64 -57.9913      65 -57.8164
      66 -57.8669      67 -57.8805      68 -57.9842      69 -57.9573      70 -58.0074
      71 -58.0053      72 -57.9779      73 -39.1156      74 -39.1874      75 -39.0422
      76 -39.2034      77 -39.0385      78 -39.0380      79 -39.1947      80 -39.1137
      81 -39.1402      82 -39.0834      83-103.7264      84 -43.1747      85 -43.2495
      86 -43.3199      87 -43.2468      88 -43.3332      89 -98.0329      90 -98.0757
```

The point-charge model gives +0.013 eV for the images. Beyond 4.32 Å the 63 far atoms' potentials differ from the model's by −0.203 V, with a scatter of 0.036 V. So E_corr = 0.013 − (+1)(−0.203) = +0.216 eV.

E_defect − E_perfect = −1352.3177 − (−1357.6138) = 5.296 eV.

With the second sampling of k the same atoms gave this.

```
   1 F= -.13522533E+04 E0= -.13522533E+04  d E =-.241767E-35
```

There the difference is −1352.2533 − (−1357.5574) = 5.304 eV. The error bar is √(0.008² + 0.036² + 0.001²), which is rounded to 0.04 eV.

Against the pure elements, with E_F = 0, E_f = 5.296 + (0.216) + (−49.057) − (−29.514) + (+1)(2.666) = −11.37 ± 0.04 eV. It becomes −11.37 + (−0.71) − (−9.42) = −2.66 eV when O-rich and −11.37 + (0.03) − (−8.31) = −3.03 eV when O-poor.

##### Charge 0

VASP printed this energy after each step of the relaxation, in eV, and then these last iterations.

```
   1 F= -.13453374E+04 E0= -.13453373E+04  d E =-.242825E-03  mag=    -1.0036
   1 F= -.13454346E+04 E0= -.13454346E+04  d E =-.134543E+04  mag=    -0.9991
   2 F= -.13464241E+04 E0= -.13464241E+04  d E =-.134642E+04  mag=    -0.9984
   3 F= -.13464249E+04 E0= -.13464249E+04  d E =-.134642E+04  mag=    -1.0015
   4 F= -.13465432E+04 E0= -.13465432E+04  d E =-.134654E+04  mag=    -1.0004
   5 F= -.13465608E+04 E0= -.13465608E+04  d E =-.134656E+04  mag=    -0.9997
   6 F= -.13466136E+04 E0= -.13466136E+04  d E =-.134661E+04  mag=    -0.9999
   7 F= -.13466224E+04 E0= -.13466224E+04  d E =-.134662E+04  mag=    -1.0003
   8 F= -.13466455E+04 E0= -.13466455E+04  d E =-.134665E+04  mag=    -1.0003
   9 F= -.13466460E+04 E0= -.13466460E+04  d E =-.134665E+04  mag=    -1.0003
  10 F= -.13466592E+04 E0= -.13466592E+04  d E =-.134666E+04  mag=    -0.9999
  11 F= -.13466614E+04 E0= -.13466614E+04  d E =-.134666E+04  mag=    -1.0000
  12 F= -.13466660E+04 E0= -.13466660E+04  d E =-.134667E+04  mag=    -1.0004
  13 F= -.13466680E+04 E0= -.13466680E+04  d E =-.134667E+04  mag=    -1.0001
  14 F= -.13466731E+04 E0= -.13466731E+04  d E =-.134667E+04  mag=    -1.0001
  15 F= -.13466776E+04 E0= -.13466776E+04  d E =-.134668E+04  mag=    -1.0000
  16 F= -.13466859E+04 E0= -.13466859E+04  d E =-.134669E+04  mag=    -1.0000
  17 F= -.13466918E+04 E0= -.13466918E+04  d E =-.134669E+04  mag=    -1.0000
  18 F= -.13467075E+04 E0= -.13467075E+04  d E =-.134671E+04  mag=    -0.9999
  19 F= -.13467158E+04 E0= -.13467158E+04  d E =-.134672E+04  mag=    -1.0000
  20 F= -.13467189E+04 E0= -.13467189E+04  d E =-.134672E+04  mag=    -1.0000
  21 F= -.13467239E+04 E0= -.13467239E+04  d E =-.134672E+04  mag=    -1.0000
  22 F= -.13467257E+04 E0= -.13467257E+04  d E =-.134673E+04  mag=    -1.0000
   1 F= -.13467280E+04 E0= -.13467280E+04  d E =-.483573E-28  mag=    -1.0000

       N       E                     dE             d eps       ncg     rms          rms(c)
...
DAV:   4    -0.134673074493E+04    0.91861E-03   -0.14138E-01  2320   0.878E-01    0.488E-01
DAV:   5    -0.134672822247E+04    0.25225E-02   -0.19480E-02  2160   0.391E-01    0.325E-01
DAV:   6    -0.134672856560E+04   -0.34313E-03   -0.29998E-02  1976   0.367E-01    0.243E-01
DAV:   7    -0.134672794631E+04    0.61929E-03   -0.53480E-03  1680   0.237E-01    0.124E-01
DAV:   8    -0.134672804136E+04   -0.95047E-04   -0.41507E-03  1808   0.150E-01    0.841E-02
DAV:   9    -0.134672800637E+04    0.34990E-04   -0.45589E-04   920   0.762E-02
   1 F= -.13467280E+04 E0= -.13467280E+04  d E =-.483573E-28  mag=    -1.0000

  free  energy   TOTEN  =     -1346.72800637 eV
  energy  without entropy=    -1346.72800637  energy(sigma->0) =    -1346.72800637
```

It has 1 electron more than the nominal charges would give. It started from PET-MAD's structure, with the bonds round one or two ions bent to hold the extra charge, slightly shaken. In 24 steps F fell by 1.39 eV, E0 ended at −1346.7280 eV, and the largest force ended at 0.042 eV/Å. The cell's moment is −1.00 μB. The relaxation and the second sampling of k took 124 min of wall time on 16 CPU cores.

Its atoms are O 1 to 54, Ti 55 to 72, Sr 73 to 82, La 83, Hg 84 to 88 and Pb 89 to 90. These are the relaxed atoms nearest to the defect, and any others that moved far or hold much spin, with the moments that VASP found in their spheres.

| Atom | From the defect (Å) | Offset x, y, z (Å) | Moved (Å) | Moment (μB) |
|---|---|---|---|---|
| La83 (the defect's) | 0.00 | 0.00 0.00 0.00 | 0.04 | 0.00 |
| O38 | 2.53 | −2.51 0.11 −0.30 | 0.38 | 0.00 |
| O11 | 2.57 | 2.57 −0.03 0.09 | 0.23 | 0.00 |
| O14 | 2.60 | −0.03 0.84 −2.46 | 0.29 | 0.00 |
| O31 | 2.61 | 1.16 −2.31 0.33 | 0.40 | 0.00 |
| O39 | 2.64 | −1.43 −2.05 0.83 | 0.53 | −0.02 |
| O10 | 2.64 | −1.10 2.36 −0.43 | 0.46 | −0.01 |
| O53 | 2.65 | 0.49 −0.83 2.47 | 0.53 | 0.00 |
| O34 | 2.69 | −1.18 −1.54 −1.86 | 0.13 | 0.00 |
| O6 | 2.71 | 1.16 1.71 1.75 | 0.05 | −0.01 |
| O25 | 2.72 | −1.50 1.02 2.03 | 0.31 | −0.01 |
| O42 | 2.92 | 1.55 −1.31 −2.11 | 0.18 | 0.00 |
| O9 | 2.97 | 1.62 2.34 −0.84 | 0.10 | 0.00 |
| Ti69 | 3.32 | 0.04 −2.74 1.88 | 0.07 | −0.01 |
| O52 | 4.66 | 3.91 1.40 2.12 | 0.39 | 0.00 |
| O27 | 4.71 | 1.62 −3.20 3.05 | 0.43 | 0.00 |
| O32 | 4.71 | −2.71 3.60 1.35 | 0.39 | −0.03 |
| O33 | 4.74 | −4.24 1.24 1.73 | 0.47 | −0.01 |
| O8 | 4.82 | 2.82 −3.59 −1.54 | 0.37 | 0.00 |
| Hg87 | 5.40 | −2.69 −4.51 1.27 | 0.04 | −0.38 |
| O26 | 5.80 | 5.09 −0.89 2.62 | 0.39 | 0.00 |

VASP's levels round the last filled one were these, in eV.

```
 spin component 1
 k-point     1 :       0.2300   -0.2720   -0.3330
  band No.  band energies     occupation
    346       3.1506      1.00000
    347       3.1917      1.00000
    348       3.2279      1.00000
    349       3.2311      1.00000
    350       3.2589      1.00000
    351       3.3367      1.00000
    352       5.6809      0.00000
    353       5.8670      0.00000
    354       6.0548      0.00000
    355       6.1536      0.00000
    356       6.1880      0.00000
    357       6.2486      0.00000
 spin component 2
 k-point     1 :       0.2300   -0.2720   -0.3330
  band No.  band energies     occupation
    347       3.1810      1.00000
    348       3.2088      1.00000
    349       3.2214      1.00000
    350       3.2439      1.00000
    351       3.3269      1.00000
    352       5.2654      1.00000
    353       5.8593      0.00000
    354       6.0359      0.00000
    355       6.0836      0.00000
    356       6.1719      0.00000
    357       6.2341      0.00000
    358       6.2578      0.00000
```

The mean potential at the atoms differs from the perfect cell's so that −0.251 eV is added to each, and the perfect cell's highest filled level, 3.142 eV, is taken away. The shares are from VASP's projections on the atoms.

| Spin | Band | Level (eV) | Filling | Atoms spanned | Largest shares |
|---|---|---|---|---|---|
| up | 351 | −0.06 | 1.00 | 32 | Pb90 6%, O22 5%, Pb89 5% |
| up | 352 | 2.29 | 0.00 | 8.9 | Hg87 31%, Hg84 6%, Hg88 6% |
| down | 352 | 1.87 | 1.00 | 4.7 | Hg87 45%, O35 5%, O5 4% |
| down | 353 | 2.47 | 0.00 | 18.7 | Ti68 7%, Ti59 6%, Ti70 6% |

The extra carrier sits on Hg87, 5.4 Å away, so this state is a polaron at a distance from the defect, and a nearer ion might bind it more strongly.

E_defect − E_perfect = −1346.7280 − (−1357.6138) = 10.886 eV.

With the second sampling of k the same atoms gave this.

```
   1 F= -.13466329E+04 E0= -.13466329E+04  d E =-.812223E-13  mag=    -0.9999
```

There the difference is −1346.6329 − (−1357.5574) = 10.925 eV. The error bar is √(0.039² + 0.002²), which is rounded to 0.04 eV.

Against the pure elements, with E_F = 0, E_f = 10.886 + (−49.057) − (−29.514) = −8.66 ± 0.04 eV. It becomes −8.66 + (−0.71) − (−9.42) = 0.05 eV when O-rich and −8.66 + (0.03) − (−8.31) = −0.32 eV when O-poor.

##### Charge −1

VASP printed this energy after each step of the relaxation, in eV, and then these last iterations.

```
   1 F= -.13410190E+04 E0= -.13410190E+04  d E =-.129110E-08
   1 F= -.13411521E+04 E0= -.13411521E+04  d E =-.134115E+04
   2 F= -.13412168E+04 E0= -.13412168E+04  d E =-.134122E+04
   3 F= -.13412289E+04 E0= -.13412289E+04  d E =-.134123E+04
   4 F= -.13412406E+04 E0= -.13412406E+04  d E =-.134124E+04
   5 F= -.13412463E+04 E0= -.13412463E+04  d E =-.134125E+04
   6 F= -.13412506E+04 E0= -.13412506E+04  d E =-.134125E+04
   7 F= -.13412539E+04 E0= -.13412539E+04  d E =-.134125E+04
   8 F= -.13412567E+04 E0= -.13412567E+04  d E =-.134126E+04
   9 F= -.13412586E+04 E0= -.13412586E+04  d E =-.134126E+04
  10 F= -.13412601E+04 E0= -.13412601E+04  d E =-.134126E+04
  11 F= -.13412612E+04 E0= -.13412612E+04  d E =-.134126E+04
  12 F= -.13412619E+04 E0= -.13412619E+04  d E =-.134126E+04
  13 F= -.13412626E+04 E0= -.13412626E+04  d E =-.134126E+04
  14 F= -.13412626E+04 E0= -.13412626E+04  d E =-.134126E+04
  15 F= -.13412629E+04 E0= -.13412629E+04  d E =-.134126E+04
   1 F= -.13412631E+04 E0= -.13412631E+04  d E =-.270637E-47

       N       E                     dE             d eps       ncg     rms          rms(c)
...
DAV:   4    -0.134126458066E+04    0.53226E-02   -0.97758E-02  1080   0.745E-01    0.368E-01
DAV:   5    -0.134126348197E+04    0.10987E-02   -0.16987E-02   952   0.368E-01    0.311E-01
DAV:   6    -0.134126330432E+04    0.17765E-03   -0.23853E-02   992   0.314E-01    0.166E-01
DAV:   7    -0.134126300658E+04    0.29774E-03   -0.33767E-03   812   0.178E-01    0.899E-02
DAV:   8    -0.134126306002E+04   -0.53443E-04   -0.18780E-03   824   0.111E-01    0.572E-02
DAV:   9    -0.134126307627E+04   -0.16253E-04   -0.25891E-04   388   0.569E-02
   1 F= -.13412631E+04 E0= -.13412631E+04  d E =-.270637E-47

  free  energy   TOTEN  =     -1341.26307627 eV
  energy  without entropy=    -1341.26307627  energy(sigma->0) =    -1341.26307627
```

It has 2 electrons more than the nominal charges would give. It started from the neutral state's atoms. In 17 steps F fell by 0.24 eV, E0 ended at −1341.2631 eV, and the largest force ended at 0.028 eV/Å. Its electrons are even in number, and this run had no unpaired spins. The relaxation and the second sampling of k took 23 min of wall time on 16 CPU cores.

Its atoms are O 1 to 54, Ti 55 to 72, Sr 73 to 82, La 83, Hg 84 to 88 and Pb 89 to 90. These are the relaxed atoms nearest to the defect, and any others that moved far.

| Atom | From the defect (Å) | Offset x, y, z (Å) | Moved (Å) |
|---|---|---|---|
| La83 (the defect's) | 0.00 | 0.00 0.00 0.00 | 0.03 |
| O38 | 2.54 | −2.52 0.10 −0.27 | 0.36 |
| O11 | 2.57 | 2.57 −0.04 0.09 | 0.21 |
| O31 | 2.59 | 1.15 −2.29 0.34 | 0.36 |
| O14 | 2.61 | 0.00 0.82 −2.48 | 0.24 |
| O10 | 2.61 | −1.12 2.31 −0.49 | 0.43 |
| O39 | 2.62 | −1.43 −2.03 0.86 | 0.58 |
| O34 | 2.64 | −1.15 −1.53 −1.82 | 0.13 |
| O53 | 2.66 | 0.46 −0.84 2.48 | 0.50 |
| O25 | 2.71 | −1.44 1.11 2.01 | 0.38 |
| O6 | 2.73 | 1.21 1.68 1.78 | 0.08 |
| O9 | 2.94 | 1.62 2.31 −0.83 | 0.11 |
| O42 | 2.94 | 1.57 −1.33 −2.11 | 0.17 |
| Ti69 | 3.32 | 0.03 −2.73 1.89 | 0.04 |
| O52 | 4.68 | 3.93 1.37 2.14 | 0.39 |
| O33 | 4.69 | −4.17 1.18 1.78 | 0.52 |
| O27 | 4.72 | 1.54 −3.15 3.16 | 0.42 |
| O8 | 4.83 | 2.83 −3.61 −1.52 | 0.37 |
| O26 | 5.87 | 5.16 −0.92 2.66 | 0.33 |
| O54 | 5.95 | −4.02 −2.97 3.23 | 0.37 |
| O29 | 7.23 | −5.39 2.74 3.96 | 0.31 |

VASP's levels round the last filled one were these, in eV.

```
 k-point     1 :       0.2300   -0.2720   -0.3330
  band No.  band energies     occupation
    347       3.1519      2.00000
    348       3.1984      2.00000
    349       3.2288      2.00000
    350       3.2386      2.00000
    351       3.3123      2.00000
    352       5.2748      2.00000
    353       5.8672      0.00000
    354       5.9971      0.00000
    355       6.0873      0.00000
    356       6.1417      0.00000
    357       6.2045      0.00000
    358       6.2486      0.00000
```

The mean potential at the atoms differs from the perfect cell's so that −0.261 eV is added to each, and the perfect cell's highest filled level, 3.142 eV, is taken away. The shares are from VASP's projections on the atoms.

| Band | Level (eV) | Filling | Atoms spanned | Largest shares |
|---|---|---|---|---|
| 352 | 1.87 | 1.00 | 6.1 | Hg87 39%, Hg88 6%, Hg84 4% |
| 353 | 2.46 | 0.00 | 19.4 | Ti68 7%, Ti70 6%, Ti59 6% |

VASP's potentials at the atoms were these, in eV.

```
       1 -73.7813       2 -73.6871       3 -73.6775       4 -74.0507       5 -73.7771
       6 -73.8613       7 -73.7269       8 -73.6100       9 -73.6163      10 -73.7287
      11 -73.7047      12 -73.9647      13 -73.5777      14 -73.5978      15 -73.6478
      16 -73.6158      17 -73.5352      18 -73.5755      19 -73.6242      20 -73.5838
      21 -73.5334      22 -73.7275      23 -73.7587      24 -73.5985      25 -73.8113
      26 -73.8262      27 -73.8708      28 -73.8329      29 -73.7028      30 -73.8033
      31 -73.6342      32 -73.8211      33 -74.0896      34 -73.6254      35 -73.7151
      36 -73.7988      37 -73.9700      38 -73.6778      39 -73.9088      40 -73.5540
      41 -73.5901      42 -73.5537      43 -73.5864      44 -73.6166      45 -73.5692
      46 -73.6243      47 -73.6527      48 -73.5938      49 -73.6396      50 -73.7491
      51 -73.5992      52 -73.8446      53 -73.9152      54 -73.9584      55 -57.8813
      56 -57.8104      57 -57.8041      58 -57.7612      59 -57.8468      60 -58.0383
      61 -57.8980      62 -57.9782      63 -57.7679      64 -58.0209      65 -57.7804
      66 -57.8295      67 -57.7713      68 -57.9878      69 -57.9958      70 -58.0657
      71 -57.9437      72 -57.9278      73 -39.3067      74 -39.2785      75 -39.0624
      76 -39.2793      77 -39.2603      78 -39.1545      79 -39.2925      80 -39.1395
      81 -39.1516      82 -39.4702      83-103.7362      84 -43.1629      85 -43.1947
      86 -43.3732      87 -42.0547      88 -43.1635      89 -98.0415      90 -98.1176
```

The point-charge model gives +0.013 eV for the images. Beyond 4.32 Å the 63 far atoms' potentials differ from the model's by −0.239 V, with a scatter of 0.165 V. So E_corr = 0.013 − (−1)(−0.239) = −0.226 eV.

E_defect − E_perfect = −1341.2631 − (−1357.6138) = 16.351 eV.

With the second sampling of k the same atoms gave this.

```
   1 F= -.13410852E+04 E0= -.13410852E+04  d E =-.943071E-24
```

There the difference is −1341.0853 − (−1357.5574) = 16.472 eV. The error bar is √(0.121² + 0.165² + 0.001²), which is rounded to 0.21 eV.

Against the pure elements, with E_F = 0, E_f = 16.351 + (−0.226) + (−49.057) − (−29.514) + (−1)(2.666) = −6.08 ± 0.21 eV. It becomes −6.08 + (−0.71) − (−9.42) = 2.62 eV when O-rich and −6.08 + (0.03) − (−8.31) = 2.25 eV when O-poor.

##### Its transition levels

Its lowest states cross where E_F = (−6.08 − (−11.37))/2 = 2.64 eV, from +1 to −1.

#### The Ga-on-Ti substitute, on site Ti6

##### Charge +1, started with one Pb oxidised by two

VASP printed this energy after each step of the relaxation, in eV, and then these last iterations.

```
   1 F= -.13462598E+04 E0= -.13462598E+04  d E =-.107434E-10
   1 F= -.13527662E+04 E0= -.13527662E+04  d E =-.135277E+04
   2 F= -.13535452E+04 E0= -.13535452E+04  d E =-.135355E+04
   3 F= -.13539264E+04 E0= -.13539264E+04  d E =-.135393E+04
   4 F= -.13540302E+04 E0= -.13540302E+04  d E =-.135403E+04
   5 F= -.13541054E+04 E0= -.13541054E+04  d E =-.135411E+04
   6 F= -.13541358E+04 E0= -.13541358E+04  d E =-.135414E+04
   7 F= -.13541622E+04 E0= -.13541622E+04  d E =-.135416E+04
   8 F= -.13541836E+04 E0= -.13541836E+04  d E =-.135418E+04
   9 F= -.13542011E+04 E0= -.13542011E+04  d E =-.135420E+04
  10 F= -.13542168E+04 E0= -.13542168E+04  d E =-.135422E+04
  11 F= -.13542221E+04 E0= -.13542221E+04  d E =-.135422E+04
  12 F= -.13542272E+04 E0= -.13542272E+04  d E =-.135423E+04
  13 F= -.13542293E+04 E0= -.13542293E+04  d E =-.135423E+04
  14 F= -.13542312E+04 E0= -.13542312E+04  d E =-.135423E+04
  15 F= -.13542327E+04 E0= -.13542327E+04  d E =-.135423E+04
  16 F= -.13542336E+04 E0= -.13542336E+04  d E =-.135423E+04
   1 F= -.13542342E+04 E0= -.13542342E+04  d E =-.548998E-16

       N       E                     dE             d eps       ncg     rms          rms(c)
...
DAV:   2    -0.135426378358E+04    0.51985E-01   -0.33105E-01   776   0.175E+00    0.100E+00
DAV:   3    -0.135423668749E+04    0.27096E-01   -0.71052E-02   864   0.887E-01    0.432E-01
DAV:   4    -0.135423565776E+04    0.10297E-02   -0.65439E-02   952   0.568E-01    0.346E-01
DAV:   5    -0.135423440185E+04    0.12559E-02   -0.10629E-02  1072   0.273E-01    0.224E-01
DAV:   6    -0.135423431633E+04    0.85523E-04   -0.10763E-02   784   0.205E-01    0.142E-01
DAV:   7    -0.135423421696E+04    0.99368E-04   -0.12891E-03   688   0.103E-01
   1 F= -.13542342E+04 E0= -.13542342E+04  d E =-.548998E-16

  free  energy   TOTEN  =     -1354.23421696 eV
  energy  without entropy=    -1354.23421696  energy(sigma->0) =    -1354.23421696
```

It has 2 holes more than the nominal charges would give. It started from the atoms of charge 0, with that cation's neighbours drawn in. In 18 steps F fell by 7.97 eV, E0 ended at −1354.2342 eV, and the largest force ended at 0.031 eV/Å. Its electrons are even in number, and this run had no unpaired spins. The relaxation and the second sampling of k took 26 min of wall time on 16 CPU cores.

Its atoms are O 1 to 54, Ti 55 to 71, Ga 72, Sr 73 to 82, Hg 83 to 88 and Pb 89 to 90. These are the relaxed atoms nearest to the defect, and any others that moved far.

| Atom | From the defect (Å) | Offset x, y, z (Å) | Moved (Å) |
|---|---|---|---|
| Ga72 (the defect's) | 0.00 | 0.00 0.00 0.00 | 0.08 |
| O31 | 1.95 | 0.88 0.75 −1.57 | 0.04 |
| O27 | 1.99 | 1.63 −0.56 0.99 | 0.46 |
| O28 | 2.02 | −1.05 −0.27 1.71 | 0.42 |
| O39 | 2.02 | −1.73 0.18 −1.03 | 0.10 |
| O53 | 2.03 | 0.41 1.78 0.89 | 0.56 |
| O32 | 2.04 | 0.10 −1.93 −0.65 | 0.23 |
| Pb90 | 3.23 | 0.26 1.02 3.05 | 0.35 |
| Hg83 | 3.29 | 2.62 −1.86 −0.70 | 0.10 |
| Hg88 | 3.29 | −0.08 2.68 −1.91 | 0.02 |
| Hg84 | 3.30 | 2.72 1.77 0.58 | 0.12 |
| Sr82 | 3.33 | −0.08 −2.67 1.98 | 0.13 |
| Sr78 | 3.34 | −0.09 −0.95 −3.20 | 0.06 |
| Hg86 | 3.36 | −2.78 −1.80 −0.55 | 0.10 |
| O16 | 4.06 | 1.08 −0.95 3.80 | 0.44 |
| O23 | 4.11 | 2.63 1.02 2.99 | 0.41 |
| O22 | 4.15 | −1.11 2.77 2.88 | 0.53 |
| O2 | 4.31 | 2.42 −2.82 2.19 | 0.34 |
| O46 | 5.41 | 1.05 2.08 4.88 | 0.37 |
| O44 | 5.69 | 0.12 −3.57 4.43 | 0.31 |

VASP's levels round the last filled one were these, in eV.

```
 k-point     1 :       0.2300   -0.2720   -0.3330
  band No.  band energies     occupation
    348       2.8401      2.00000
    349       2.8801      2.00000
    350       2.9106      2.00000
    351       2.9995      2.00000
    352       3.0411      2.00000
    353       3.0977      2.00000
    354       4.6639      0.00000
    355       5.6541      0.00000
    356       5.7492      0.00000
    357       5.8778      0.00000
    358       5.9451      0.00000
    359       5.9721      0.00000
```

The mean potential at the atoms differs from the perfect cell's so that +0.037 eV is added to each, and the perfect cell's highest filled level, 3.142 eV, is taken away. The shares are from VASP's projections on the atoms.

| Band | Level (eV) | Filling | Atoms spanned | Largest shares |
|---|---|---|---|---|
| 353 | −0.01 | 1.00 | 25.7 | O27 12%, O32 6%, O52 5% |
| 354 | 1.56 | 0.00 | 7.4 | Pb90 31%, O16 10%, O46 9% |

VASP's potentials at the atoms were these, in eV.

```
       1 -74.1291       2 -74.0505       3 -73.7101       4 -74.2617       5 -74.1094
       6 -74.4764       7 -73.9594       8 -73.9573       9 -73.8745      10 -74.2727
      11 -74.0275      12 -74.1827      13 -73.9433      14 -73.8329      15 -73.8353
      16 -74.2699      17 -73.9028      18 -73.7674      19 -73.8615      20 -73.8991
      21 -73.8319      22 -74.2534      23 -74.2464      24 -73.7778      25 -74.2323
      26 -74.1437      27 -73.9381      28 -74.3558      29 -73.9892      30 -73.9713
      31 -74.1674      32 -74.0529      33 -74.3072      34 -73.9847      35 -73.9464
      36 -73.9749      37 -74.3578      38 -74.0038      39 -74.2568      40 -73.9497
      41 -73.8652      42 -73.8501      43 -73.8910      44 -73.8216      45 -73.8567
      46 -74.2446      47 -73.8345      48 -73.7446      49 -74.0642      50 -73.9629
      51 -73.9563      52 -73.9635      53 -74.3666      54 -74.1796      55 -58.2919
      56 -58.0645      57 -58.0804      58 -58.1562      59 -58.1942      60 -58.4015
      61 -58.2899      62 -58.3517      63 -58.2464      64 -58.2098      65 -58.1221
      66 -58.1273      67 -58.1440      68 -58.2041      69 -58.2525      70 -58.2644
      71 -58.2081      72 -69.7783      73 -39.3033      74 -39.3748      75 -39.3726
      76 -39.1865      77 -39.0647      78 -39.2712      79 -39.2913      80 -39.2880
      81 -39.2493      82 -39.3051      83 -43.3880      84 -43.3081      85 -43.5776
      86 -43.4378      87 -43.5094      88 -43.6039      89 -98.2856      90 -98.9896
```

The point-charge model gives +0.013 eV for the images. Beyond 4.32 Å the 58 far atoms' potentials differ from the model's by +0.025 V, with a scatter of 0.104 V. So E_corr = 0.013 − (+1)(0.025) = −0.013 eV.

E_defect − E_perfect = −1354.2342 − (−1357.6138) = 3.380 eV.

With the second sampling of k the same atoms gave this.

```
   1 F= -.13542206E+04 E0= -.13542206E+04  d E =-.283611E-12
```

There the difference is −1354.2206 − (−1357.5574) = 3.337 eV. The error bar is √(0.043² + 0.104² + 0.001²), which is rounded to 0.11 eV.

Against the pure elements, with E_F = 0, E_f = 3.380 + (−0.013) + (−12.696) − (−11.032) + (+1)(2.666) = 4.37 ± 0.11 eV. It becomes 4.37 + (−9.89) − (−5.29) = −0.23 eV when O-rich and 4.37 + (−8.41) − (−4.18) = 0.14 eV when O-poor.

##### Charge 0

VASP printed this energy after each step of the relaxation, in eV, and then these last iterations.

```
   1 F= -.13495572E+04 E0= -.13495572E+04  d E =-.916071E-04  mag=     0.9998
   1 F= -.13500057E+04 E0= -.13500057E+04  d E =-.135001E+04  mag=     0.9961
   2 F= -.13502122E+04 E0= -.13502122E+04  d E =-.135021E+04  mag=     1.0011
   3 F= -.13502710E+04 E0= -.13502710E+04  d E =-.135027E+04  mag=     0.9989
   4 F= -.13503076E+04 E0= -.13503076E+04  d E =-.135031E+04  mag=     1.0014
   5 F= -.13503306E+04 E0= -.13503306E+04  d E =-.135033E+04  mag=     1.0015
   6 F= -.13503434E+04 E0= -.13503434E+04  d E =-.135034E+04  mag=     1.0002
   7 F= -.13503510E+04 E0= -.13503510E+04  d E =-.135035E+04  mag=     0.9999
   8 F= -.13503548E+04 E0= -.13503548E+04  d E =-.135035E+04  mag=     0.9999
   9 F= -.13503575E+04 E0= -.13503575E+04  d E =-.135036E+04  mag=     1.0004
  10 F= -.13503592E+04 E0= -.13503592E+04  d E =-.135036E+04  mag=     0.9996
  11 F= -.13503607E+04 E0= -.13503607E+04  d E =-.135036E+04  mag=     1.0001
  12 F= -.13503621E+04 E0= -.13503621E+04  d E =-.135036E+04  mag=     1.0003
  13 F= -.13503624E+04 E0= -.13503624E+04  d E =-.135036E+04  mag=     1.0000
  14 F= -.13503631E+04 E0= -.13503631E+04  d E =-.135036E+04  mag=     1.0001
  15 F= -.13503592E+04 E0= -.13503592E+04  d E =-.135036E+04  mag=     0.9998
  16 F= -.13503637E+04 E0= -.13503637E+04  d E =-.135036E+04  mag=     1.0000
  17 F= -.13503635E+04 E0= -.13503635E+04  d E =-.135036E+04  mag=     1.0000
   1 F= -.13503646E+04 E0= -.13503646E+04  d E =-.125185E-40  mag=     1.0000

       N       E                     dE             d eps       ncg     rms          rms(c)
...
DAV:   2    -0.135038605607E+04    0.54257E-01   -0.37996E-01  1576   0.211E+00    0.955E-01
DAV:   3    -0.135036514968E+04    0.20906E-01   -0.82688E-02  1872   0.983E-01    0.398E-01
DAV:   4    -0.135036560883E+04   -0.45915E-03   -0.44486E-02  1856   0.476E-01    0.309E-01
DAV:   5    -0.135036464017E+04    0.96865E-03   -0.81460E-03  2008   0.230E-01    0.174E-01
DAV:   6    -0.135036466640E+04   -0.26232E-04   -0.55447E-03  1616   0.151E-01    0.115E-01
DAV:   7    -0.135036456089E+04    0.10552E-03   -0.56296E-04   944   0.873E-02
   1 F= -.13503646E+04 E0= -.13503646E+04  d E =-.125185E-40  mag=     1.0000

  free  energy   TOTEN  =     -1350.36456089 eV
  energy  without entropy=    -1350.36456089  energy(sigma->0) =    -1350.36456089
```

It has 1 hole more than the nominal charges would give. It started from PET-MAD's structure, with the bonds round one or two ions bent to hold the extra charge, slightly shaken. In 19 steps F fell by 0.81 eV, E0 ended at −1350.3646 eV, and the largest force ended at 0.023 eV/Å. The cell's moment is 1.00 μB. The relaxation and the second sampling of k took 36 min of wall time on 16 CPU cores.

Its atoms are O 1 to 54, Ti 55 to 71, Ga 72, Sr 73 to 82, Hg 83 to 88 and Pb 89 to 90. These are the relaxed atoms nearest to the defect, and any others that moved far or hold much spin, with the moments that VASP found in their spheres.

| Atom | From the defect (Å) | Offset x, y, z (Å) | Moved (Å) | Moment (μB) |
|---|---|---|---|---|
| Ga72 (the defect's) | 0.00 | 0.00 0.00 0.00 | 0.06 | 0.00 |
| O31 | 1.95 | 0.92 0.73 −1.56 | 0.03 | 0.00 |
| O28 | 1.97 | −1.06 −0.50 1.59 | 0.16 | 0.16 |
| O53 | 1.98 | −0.01 1.84 0.72 | 0.09 | 0.02 |
| O32 | 2.02 | 0.32 −1.90 −0.61 | 0.04 | 0.00 |
| O27 | 2.03 | 1.71 −0.16 1.09 | 0.07 | 0.00 |
| O39 | 2.03 | −1.71 0.10 −1.10 | 0.03 | 0.01 |
| Hg88 | 3.26 | −0.07 2.67 −1.88 | 0.02 | 0.00 |
| Hg84 | 3.29 | 2.69 1.78 0.66 | 0.04 | 0.00 |
| Hg83 | 3.30 | 2.67 −1.85 −0.60 | 0.04 | 0.00 |
| Sr78 | 3.33 | −0.05 −0.94 −3.20 | 0.05 | 0.00 |
| Pb90 | 3.34 | 0.07 0.92 3.21 | 0.09 | 0.17 |
| Hg87 | 3.35 | −2.76 1.77 0.72 | 0.06 | 0.00 |
| Hg86 | 3.36 | −2.75 −1.84 −0.57 | 0.07 | 0.00 |
| O16 | 4.23 | 1.23 −1.17 3.87 | 0.19 | 0.12 |
| O46 | 5.58 | 1.12 2.20 5.00 | 0.19 | 0.17 |

VASP's levels round the last filled one were these, in eV.

```
 spin component 1
 k-point     1 :       0.2300   -0.2720   -0.3330
  band No.  band energies     occupation
    349       2.8972      1.00000
    350       2.9288      1.00000
    351       2.9735      1.00000
    352       3.0418      1.00000
    353       3.0627      1.00000
    354       3.1867      1.00000
    355       5.6850      0.00000
    356       5.7556      0.00000
    357       5.8969      0.00000
    358       5.9487      0.00000
    359       5.9930      0.00000
    360       6.0701      0.00000
 spin component 2
 k-point     1 :       0.2300   -0.2720   -0.3330
  band No.  band energies     occupation
    348       2.8954      1.00000
    349       2.9386      1.00000
    350       2.9532      1.00000
    351       3.0173      1.00000
    352       3.0525      1.00000
    353       3.0806      1.00000
    354       3.6274      0.00000
    355       5.6876      0.00000
    356       5.7596      0.00000
    357       5.8977      0.00000
    358       5.9497      0.00000
    359       5.9947      0.00000
```

The mean potential at the atoms differs from the perfect cell's so that +0.014 eV is added to each, and the perfect cell's highest filled level, 3.142 eV, is taken away. The shares are from VASP's projections on the atoms.

| Spin | Band | Level (eV) | Filling | Atoms spanned | Largest shares |
|---|---|---|---|---|---|
| up | 354 | 0.06 | 1.00 | 16.9 | Pb90 16%, O16 8%, O46 8% |
| up | 355 | 2.56 | 0.00 | 31.8 | Hg83 5%, Hg86 5%, Ti60 4% |
| down | 353 | −0.05 | 1.00 | 28.8 | O27 7%, O53 7%, O23 6% |
| down | 354 | 0.50 | 0.00 | 9.1 | Pb90 22%, O46 15%, O28 14% |

E_defect − E_perfect = −1350.3646 − (−1357.6138) = 7.249 eV.

With the second sampling of k the same atoms gave this.

```
   1 F= -.13503322E+04 E0= -.13503322E+04  d E =-.230187E-20  mag=     1.0000
```

There the difference is −1350.3322 − (−1357.5574) = 7.225 eV. The error bar is √(0.024² + 0.000²), which is rounded to 0.03 eV.

Against the pure elements, with E_F = 0, E_f = 7.249 + (−12.696) − (−11.032) = 5.59 ± 0.03 eV. It becomes 5.59 + (−9.89) − (−5.29) = 0.99 eV when O-rich and 5.59 + (−8.41) − (−4.18) = 1.36 eV when O-poor.

##### Charge −1

VASP printed this energy after each step of the relaxation, in eV, and then these last iterations.

```
   1 F= -.13467204E+04 E0= -.13467204E+04  d E =-.235299E-23
   1 F= -.13464897E+04 E0= -.13464897E+04  d E =-.134649E+04
   2 F= -.13470438E+04 E0= -.13470438E+04  d E =-.134704E+04
   3 F= -.13470391E+04 E0= -.13470391E+04  d E =-.134704E+04
   4 F= -.13470699E+04 E0= -.13470699E+04  d E =-.134707E+04
   5 F= -.13470731E+04 E0= -.13470731E+04  d E =-.134707E+04
   6 F= -.13470769E+04 E0= -.13470769E+04  d E =-.134708E+04
   7 F= -.13470785E+04 E0= -.13470785E+04  d E =-.134708E+04
   8 F= -.13470799E+04 E0= -.13470799E+04  d E =-.134708E+04
   9 F= -.13470800E+04 E0= -.13470800E+04  d E =-.134708E+04
  10 F= -.13470807E+04 E0= -.13470807E+04  d E =-.134708E+04
   1 F= -.13470810E+04 E0= -.13470810E+04  d E =-.487554E-14

       N       E                     dE             d eps       ncg     rms          rms(c)
...
DAV:   2    -0.134710414123E+04    0.32789E-01   -0.31432E-01   808   0.181E+00    0.942E-01
DAV:   3    -0.134708517277E+04    0.18968E-01   -0.46928E-02   984   0.797E-01    0.449E-01
DAV:   4    -0.134708220136E+04    0.29714E-02   -0.67329E-02   952   0.688E-01    0.346E-01
DAV:   5    -0.134708158030E+04    0.62106E-03   -0.12979E-02   896   0.303E-01    0.270E-01
DAV:   6    -0.134708094581E+04    0.63448E-03   -0.10922E-02   824   0.212E-01    0.111E-01
DAV:   7    -0.134708104410E+04   -0.98285E-04   -0.15912E-03   752   0.104E-01
   1 F= -.13470810E+04 E0= -.13470810E+04  d E =-.487554E-14

  free  energy   TOTEN  =     -1347.08104410 eV
  energy  without entropy=    -1347.08104410  energy(sigma->0) =    -1347.08104410
```

At this charge every ion could keep its nominal one. It started from the perfect crystal's positions, slightly shaken. In 12 steps F fell by 0.36 eV, E0 ended at −1347.0810 eV, and the largest force ended at 0.034 eV/Å. Its electrons are even in number, and this run had no unpaired spins. The relaxation and the second sampling of k took 16 min of wall time on 16 CPU cores.

Its atoms are O 1 to 54, Ti 55 to 71, Ga 72, Sr 73 to 82, Hg 83 to 88 and Pb 89 to 90. These are the relaxed atoms nearest to the defect, and any others that moved far.

| Atom | From the defect (Å) | Offset x, y, z (Å) | Moved (Å) |
|---|---|---|---|
| Ga72 (the defect's) | 0.00 | 0.00 0.00 0.00 | 0.04 |
| O31 | 1.94 | 0.93 0.74 −1.53 | 0.03 |
| O28 | 1.95 | −1.09 −0.62 1.49 | 0.02 |
| O53 | 1.98 | −0.10 1.84 0.74 | 0.04 |
| O32 | 2.02 | 0.36 −1.88 −0.64 | 0.04 |
| O39 | 2.04 | −1.70 0.12 −1.12 | 0.04 |
| O27 | 2.04 | 1.69 −0.10 1.14 | 0.02 |
| Hg88 | 3.26 | −0.06 2.66 −1.88 | 0.03 |
| Hg84 | 3.31 | 2.69 1.80 0.69 | 0.02 |
| Hg83 | 3.33 | 2.70 −1.85 −0.59 | 0.03 |
| Hg87 | 3.34 | −2.75 1.77 0.69 | 0.05 |
| Sr78 | 3.34 | −0.03 −0.92 −3.22 | 0.03 |
| Hg86 | 3.35 | −2.74 −1.84 −0.60 | 0.05 |
| Pb90 | 3.36 | 0.08 0.91 3.23 | 0.06 |

VASP's levels round the last filled one were these, in eV.

```
 k-point     1 :       0.2300   -0.2720   -0.3330
  band No.  band energies     occupation
    349       2.9392      2.00000
    350       2.9586      2.00000
    351       2.9843      2.00000
    352       3.0584      2.00000
    353       3.0799      2.00000
    354       3.1593      2.00000
    355       5.7091      0.00000
    356       5.7862      0.00000
    357       5.9331      0.00000
    358       5.9666      0.00000
    359       6.0190      0.00000
    360       6.0689      0.00000
```

The mean potential at the atoms differs from the perfect cell's so that −0.014 eV is added to each, and the perfect cell's highest filled level, 3.142 eV, is taken away. The shares are from VASP's projections on the atoms.

| Band | Level (eV) | Filling | Atoms spanned | Largest shares |
|---|---|---|---|---|
| 354 | 0.00 | 1.00 | 31.3 | O46 6%, O16 5%, O43 5% |
| 355 | 2.55 | 0.00 | 32.3 | Hg83 7%, Hg86 7%, Ti60 4% |

VASP's potentials at the atoms were these, in eV.

```
       1 -74.0128       2 -73.9105       3 -73.9169       4 -74.1291       5 -74.1451
       6 -74.2628       7 -73.8874       8 -73.9196       9 -73.9212      10 -74.1962
      11 -74.0011      12 -74.2702      13 -73.7878      14 -73.8031      15 -73.7756
      16 -73.8758      17 -73.7409      18 -73.7612      19 -73.8170      20 -73.7669
      21 -73.8076      22 -73.8939      23 -73.8866      24 -73.8333      25 -74.1100
      26 -74.0690      27 -74.2133      28 -73.9375      29 -73.9139      30 -73.9746
      31 -74.0852      32 -74.1288      33 -74.2859      34 -73.9009      35 -73.8708
      36 -73.9165      37 -74.2024      38 -73.9532      39 -74.1556      40 -73.8253
      41 -73.8021      42 -73.8409      43 -73.7750      44 -73.7654      45 -73.8308
      46 -73.8209      47 -73.7929      48 -73.7733      49 -73.8848      50 -73.9155
      51 -73.8368      52 -74.1158      53 -74.0204      54 -74.2407      55 -58.2301
      56 -57.9891      57 -58.0180      58 -58.0015      59 -58.1584      60 -58.3520
      61 -58.1349      62 -58.3313      63 -58.1470      64 -58.1351      65 -58.0280
      66 -58.0393      67 -58.0650      68 -58.1461      69 -58.2240      70 -58.2865
      71 -58.1140      72 -69.6639      73 -39.3313      74 -39.4802      75 -39.4302
      76 -39.4394      77 -39.3212      78 -39.3245      79 -39.4733      80 -39.4258
      81 -39.4371      82 -39.3143      83 -43.4222      84 -43.6075      85 -43.5958
      86 -43.4215      87 -43.6016      88 -43.5845      89 -98.3274      90 -98.3224
```

The point-charge model gives +0.013 eV for the images. Beyond 4.32 Å the 60 far atoms' potentials differ from the model's by −0.016 V, with a scatter of 0.031 V. So E_corr = 0.013 − (−1)(−0.016) = −0.003 eV.

E_defect − E_perfect = −1347.0810 − (−1357.6138) = 10.533 eV.

With the second sampling of k the same atoms gave this.

```
   1 F= -.13470448E+04 E0= -.13470448E+04  d E =-.816476E-35
```

There the difference is −1347.0448 − (−1357.5574) = 10.513 eV. The error bar is √(0.020² + 0.031² + 0.001²), which is rounded to 0.04 eV.

Against the pure elements, with E_F = 0, E_f = 10.533 + (−0.003) + (−12.696) − (−11.032) + (−1)(2.666) = 6.20 ± 0.04 eV. It becomes 6.20 + (−9.89) − (−5.29) = 1.60 eV when O-rich and 6.20 + (−8.41) − (−4.18) = 1.97 eV when O-poor.

##### Its transition levels

Its lowest states cross where E_F = (6.20 − (4.37))/2 = 0.92 eV, from +1 to −1.

#### The Ag-on-Sr substitute, on site Sr1

##### Charge +1, started with one Pb oxidised by two

VASP printed this energy after each step of the relaxation, in eV, and then these last iterations.

```
   1 F= -.13473183E+04 E0= -.13473122E+04  d E =-.121891E-01
   1 F= -.13568659E+04 E0= -.13568651E+04  d E =-.135687E+04
   2 F= -.13583068E+04 E0= -.13583066E+04  d E =-.135831E+04
   1 F= -.13588460E+04 E0= -.13588446E+04  d E =-.275928E-02
   1 F= -.13590035E+04 E0= -.13590026E+04  d E =-.173099E-02
   1 F= -.13591598E+04 E0= -.13591592E+04  d E =-.130373E-02
   1 F= -.13591978E+04 E0= -.13591974E+04  d E =-.829447E-03
   1 F= -.13592367E+04 E0= -.13592364E+04  d E =-.629264E-03
   1 F= -.13592593E+04 E0= -.13592590E+04  d E =-.519817E-03
   1 F= -.13592767E+04 E0= -.13592765E+04  d E =-.358337E-03
   1 F= -.13593028E+04 E0= -.13593027E+04  d E =-.135915E-03
   1 F= -.13593732E+04 E0= -.13593732E+04  d E =-.294274E-07
   1 F= -.13590561E+04 E0= -.13590561E+04  d E =-.357008E-21
   1 F= -.13594354E+04 E0= -.13594354E+04  d E =-.136768E-11
   1 F= -.13594727E+04 E0= -.13594727E+04  d E =-.127602E-11
   1 F= -.13595654E+04 E0= -.13595654E+04  d E =-.216999E-30
   1 F= -.13596241E+04 E0= -.13596241E+04  d E =-.133393E-28
   1 F= -.13596982E+04 E0= -.13596982E+04  d E =-.583942E-37
   1 F= -.13597216E+04 E0= -.13597216E+04  d E =-.184975E-13
   1 F= -.13597406E+04 E0= -.13597406E+04  d E =-.649489E-16
   1 F= -.13597492E+04 E0= -.13597492E+04  d E =-.223895E-15
   1 F= -.13597558E+04 E0= -.13597558E+04  d E =-.168728E-15
   1 F= -.13597609E+04 E0= -.13597609E+04  d E =-.112245E-17
   1 F= -.13597666E+04 E0= -.13597666E+04  d E =-.717463E-22
   1 F= -.13597738E+04 E0= -.13597738E+04  d E =-.846006E-23
   1 F= -.13597854E+04 E0= -.13597854E+04  d E =-.842398E-23
   1 F= -.13597899E+04 E0= -.13597899E+04  d E =-.432073E-25
   1 F= -.13598082E+04 E0= -.13598082E+04  d E =-.828480E-17
   1 F= -.13598240E+04 E0= -.13598240E+04  d E =-.339243E-15
   1 F= -.13598481E+04 E0= -.13598481E+04  d E =-.884389E-17
   1 F= -.13598668E+04 E0= -.13598668E+04  d E =-.344917E-20
   1 F= -.13598997E+04 E0= -.13598997E+04  d E =-.102534E-26
   1 F= -.13598940E+04 E0= -.13598940E+04  d E =-.789603E-12
   1 F= -.13599403E+04 E0= -.13599403E+04  d E =-.230940E-32
   1 F= -.13599762E+04 E0= -.13599762E+04  d E =-.278792E-25
   1 F= -.13600160E+04 E0= -.13600160E+04  d E =-.197873E-29
   1 F= -.13600183E+04 E0= -.13600183E+04  d E =-.770645E-30
   1 F= -.13600531E+04 E0= -.13600531E+04  d E =-.169573E-24
   1 F= -.13600623E+04 E0= -.13600623E+04  d E =-.209069E-26
   1 F= -.13600744E+04 E0= -.13600744E+04  d E =-.140020E-25
   1 F= -.13600798E+04 E0= -.13600798E+04  d E =-.266062E-23
   1 F= -.13600859E+04 E0= -.13600859E+04  d E =-.711674E-25
   1 F= -.13600894E+04 E0= -.13600894E+04  d E =-.244380E-25

       N       E                     dE             d eps       ncg     rms          rms(c)
...
DAV:   5    -0.136009256484E+04    0.10552E-01   -0.82671E-02   960   0.808E-01    0.703E-01
DAV:   6    -0.136009074071E+04    0.18241E-02   -0.10796E-01   880   0.670E-01    0.415E-01
DAV:   7    -0.136009045561E+04    0.28510E-03   -0.14370E-02   812   0.338E-01    0.295E-01
DAV:   8    -0.136008921017E+04    0.12454E-02   -0.83300E-03   800   0.232E-01    0.113E-01
DAV:   9    -0.136008953936E+04   -0.32919E-03   -0.61999E-03   892   0.165E-01    0.142E-01
DAV:  10    -0.136008939727E+04    0.14209E-03   -0.69474E-04   560   0.772E-02
   1 F= -.13600894E+04 E0= -.13600894E+04  d E =-.244380E-25

  free  energy   TOTEN  =     -1360.08939727 eV
  energy  without entropy=    -1360.08939727  energy(sigma->0) =    -1360.08939727
```

It has 2 holes more than the nominal charges would give. It started from the atoms of charge 0, with that cation's neighbours drawn in. In 43 steps F fell by 12.77 eV, E0 ended at −1360.0894 eV, and the largest force ended at 0.087 eV/Å. Its electrons are even in number, and this run had no unpaired spins. The relaxation and the second sampling of k took 92 min of wall time on 16 CPU cores.

Its atoms are O 1 to 54, Ti 55 to 72, Sr 73 to 81, Ag 82, Hg 83 to 88 and Pb 89 to 90. These are the relaxed atoms nearest to the defect, and any others that moved far.

| Atom | From the defect (Å) | Offset x, y, z (Å) | Moved (Å) |
|---|---|---|---|
| Ag82 (the defect's) | 0.00 | 0.00 0.00 0.00 | 0.14 |
| O34 | 2.07 | −1.03 1.73 −0.48 | 0.53 |
| O10 | 2.07 | 1.05 −1.72 0.50 | 1.20 |
| O31 | 2.09 | 1.04 1.04 1.48 | 0.74 |
| O40 | 2.09 | −1.05 −1.08 −1.45 | 0.60 |
| O35 | 2.87 | −2.83 −0.06 0.50 | 0.39 |
| O47 | 2.95 | 0.13 0.97 −2.78 | 0.21 |
| O32 | 2.96 | −0.30 −0.97 2.78 | 0.80 |
| O42 | 3.01 | 1.67 2.35 −0.85 | 0.10 |
| O8 | 3.02 | 3.00 0.17 −0.28 | 0.54 |
| O21 | 3.03 | 1.63 −1.38 −2.15 | 0.36 |
| O36 | 3.16 | −1.52 −2.63 0.86 | 0.82 |
| O39 | 3.28 | −1.57 1.55 2.42 | 0.49 |
| Ti71 | 3.31 | 0.03 −2.68 1.94 | 0.09 |
| O48 | 4.47 | −3.84 −1.19 −1.96 | 0.34 |
| O38 | 4.49 | −2.15 3.79 1.08 | 0.63 |
| O9 | 4.51 | 3.94 −1.98 0.97 | 0.73 |
| O27 | 4.56 | 1.70 0.32 4.22 | 0.62 |
| O11 | 4.57 | 2.34 3.67 1.40 | 0.44 |
| O14 | 4.65 | −0.02 4.53 −1.04 | 0.36 |
| O25 | 4.65 | 1.61 −2.96 3.21 | 0.82 |
| O53 | 4.77 | 0.55 2.78 3.84 | 0.52 |
| O13 | 4.94 | 4.34 −1.54 −1.79 | 0.35 |
| O37 | 4.95 | −4.34 −2.34 0.46 | 0.79 |

VASP's levels round the last filled one were these, in eV.

```
 k-point     1 :       0.2300   -0.2720   -0.3330
  band No.  band energies     occupation
    347       2.9368      2.00000
    348       2.9517      2.00000
    349       2.9886      2.00000
    350       3.0140      2.00000
    351       3.0377      2.00000
    352       3.1622      2.00000
    353       4.1716      0.00000
    354       5.6061      0.00000
    355       5.7003      0.00000
    356       5.8315      0.00000
    357       5.9039      0.00000
    358       5.9712      0.00000
```

The mean potential at the atoms differs from the perfect cell's so that +0.020 eV is added to each, and the perfect cell's highest filled level, 3.142 eV, is taken away. The shares are from VASP's projections on the atoms.

| Band | Level (eV) | Filling | Atoms spanned | Largest shares |
|---|---|---|---|---|
| 352 | 0.04 | 1.00 | 21 | Pb90 14%, O28 8%, O47 7% |
| 353 | 1.05 | 0.00 | 5 | Ag82 39%, O40 11%, O34 11% |

VASP's potentials at the atoms were these, in eV.

```
       1 -74.0324       2 -73.9013       3 -73.8660       4 -74.2252       5 -74.0940
       6 -74.0046       7 -74.0624       8 -73.9600       9 -74.1169      10 -74.4183
      11 -74.2893      12 -74.1261      13 -73.9093      14 -73.9611      15 -73.9428
      16 -73.9851      17 -73.7596      18 -73.8131      19 -73.9229      20 -73.8481
      21 -73.8148      22 -73.9367      23 -74.0207      24 -73.8190      25 -74.1302
      26 -74.2439      27 -74.2070      28 -74.0877      29 -74.0743      30 -73.9396
      31 -74.4703      32 -74.0983      33 -74.2891      34 -74.3479      35 -74.0309
      36 -74.1819      37 -73.9493      38 -74.1429      39 -74.3050      40 -74.2954
      41 -73.8182      42 -73.8746      43 -73.8980      44 -73.8362      45 -73.7694
      46 -73.8014      47 -73.9060      48 -73.8578      49 -73.9113      50 -74.0049
      51 -73.8302      52 -74.1758      53 -74.2838      54 -74.0707      55 -58.2159
      56 -58.1216      57 -58.0573      58 -58.1106      59 -58.2112      60 -58.2644
      61 -58.2233      62 -58.2921      63 -58.1772      64 -58.2967      65 -58.1323
      66 -58.1806      67 -58.0955      68 -58.2831      69 -58.3959      70 -58.3595
      71 -58.3986      72 -58.1753      73 -39.2821      74 -39.2163      75 -39.2132
      76 -39.2812      77 -39.2237      78 -39.2318      79 -39.0576      80 -39.2411
      81 -39.3678      82 -80.4571      83 -43.3680      84 -43.5425      85 -43.3693
      86 -43.3083      87 -43.5028      88 -43.4057      89 -98.2149      90 -98.1317
```

The point-charge model gives +0.013 eV for the images. Beyond 4.32 Å the 63 far atoms' potentials differ from the model's by +0.011 V, with a scatter of 0.116 V. So E_corr = 0.013 − (+1)(0.011) = +0.001 eV.

E_defect − E_perfect = −1360.0894 − (−1357.6138) = −2.476 eV.

With the second sampling of k the same atoms gave this.

```
   1 F= -.13600423E+04 E0= -.13600423E+04  d E =-.194675E-14
```

There the difference is −1360.0423 − (−1357.5574) = −2.485 eV. The error bar is √(0.009² + 0.116² + 0.015²), which is rounded to 0.12 eV.

Against the pure elements, with E_F = 0, E_f = −2.476 + (0.001) + (−14.833) − (−21.035) + (+1)(2.666) = 6.39 ± 0.12 eV. It becomes 6.39 + (−7.43) − (−0.35) = −0.69 eV when O-rich and 6.39 + (−6.69) − (0.00) = −0.30 eV when O-poor.

##### Charge +1, another start, with two parallel spins

VASP printed this energy after each step of the relaxation, in eV, and then these last iterations.

```
   1 F= -.13592957E+04 E0= -.13592951E+04  d E =-.112869E-02  mag=     2.0000
   1 F= -.13593558E+04 E0= -.13593558E+04  d E =-.135936E+04  mag=     2.0000
   2 F= -.13594195E+04 E0= -.13594195E+04  d E =-.135942E+04  mag=     2.0000
   3 F= -.13594657E+04 E0= -.13594657E+04  d E =-.135947E+04  mag=     2.0000
   4 F= -.13594837E+04 E0= -.13594837E+04  d E =-.135948E+04  mag=     2.0000
   5 F= -.13594982E+04 E0= -.13594982E+04  d E =-.135950E+04  mag=     2.0000
   6 F= -.13595059E+04 E0= -.13595059E+04  d E =-.135951E+04  mag=     2.0000
   7 F= -.13595141E+04 E0= -.13595141E+04  d E =-.135951E+04  mag=     2.0000
   8 F= -.13595270E+04 E0= -.13595270E+04  d E =-.135953E+04  mag=     2.0000
   9 F= -.13595402E+04 E0= -.13595402E+04  d E =-.135954E+04  mag=     2.0000
  10 F= -.13595578E+04 E0= -.13595578E+04  d E =-.135956E+04  mag=     2.0000
  11 F= -.13595664E+04 E0= -.13595664E+04  d E =-.135957E+04  mag=     2.0000
  12 F= -.13595724E+04 E0= -.13595724E+04  d E =-.135957E+04  mag=     2.0000
  13 F= -.13595778E+04 E0= -.13595778E+04  d E =-.135958E+04  mag=     2.0000
  14 F= -.13595816E+04 E0= -.13595816E+04  d E =-.135958E+04  mag=     2.0000
  15 F= -.13595849E+04 E0= -.13595849E+04  d E =-.135958E+04  mag=     2.0000
  16 F= -.13595871E+04 E0= -.13595871E+04  d E =-.135959E+04  mag=     2.0000
  17 F= -.13595904E+04 E0= -.13595904E+04  d E =-.135959E+04  mag=     2.0000
  18 F= -.13595939E+04 E0= -.13595939E+04  d E =-.135959E+04  mag=     2.0000
  19 F= -.13595980E+04 E0= -.13595980E+04  d E =-.135960E+04  mag=     2.0000
  20 F= -.13596036E+04 E0= -.13596036E+04  d E =-.135960E+04  mag=     2.0000
  21 F= -.13596089E+04 E0= -.13596089E+04  d E =-.135961E+04  mag=     2.0000
  22 F= -.13596136E+04 E0= -.13596136E+04  d E =-.135961E+04  mag=     2.0000
  23 F= -.13596184E+04 E0= -.13596184E+04  d E =-.135962E+04  mag=     2.0000
  24 F= -.13596227E+04 E0= -.13596227E+04  d E =-.135962E+04  mag=     2.0000
  25 F= -.13596252E+04 E0= -.13596252E+04  d E =-.135963E+04  mag=     2.0000
  26 F= -.13596275E+04 E0= -.13596275E+04  d E =-.135963E+04  mag=     2.0000
   1 F= -.13596291E+04 E0= -.13596291E+04  d E =-.271062E-33  mag=     2.0000

       N       E                     dE             d eps       ncg     rms          rms(c)
...
DAV:   4    -0.135963195350E+04   -0.27329E-02   -0.15895E-01  1720   0.853E-01    0.569E-01
DAV:   5    -0.135962882887E+04    0.31246E-02   -0.30633E-02  2000   0.462E-01    0.310E-01
DAV:   6    -0.135962932052E+04   -0.49165E-03   -0.15112E-02  1800   0.253E-01    0.210E-01
DAV:   7    -0.135962904648E+04    0.27404E-03   -0.18844E-03  1664   0.146E-01    0.132E-01
DAV:   8    -0.135962902522E+04    0.21260E-04   -0.30541E-03  1488   0.126E-01    0.806E-02
DAV:   9    -0.135962905466E+04   -0.29442E-04   -0.97790E-04  1280   0.757E-02
   1 F= -.13596291E+04 E0= -.13596291E+04  d E =-.271062E-33  mag=     2.0000

  free  energy   TOTEN  =     -1359.62905466 eV
  energy  without entropy=    -1359.62905466  energy(sigma->0) =    -1359.62905466
```

It has 2 holes more than the nominal charges would give. It started from the neutral state's atoms. In 28 steps F fell by 0.33 eV, E0 ended at −1359.6291 eV, and the largest force ended at 0.049 eV/Å. The cell's moment was held at 2.00 μB. The relaxation and the second sampling of k took 66 min of wall time on 16 CPU cores.

Its atoms are O 1 to 54, Ti 55 to 72, Sr 73 to 81, Ag 82, Hg 83 to 88 and Pb 89 to 90. These are the relaxed atoms nearest to the defect, and any others that moved far or hold much spin, with the moments that VASP found in their spheres.

| Atom | From the defect (Å) | Offset x, y, z (Å) | Moved (Å) | Moment (μB) |
|---|---|---|---|---|
| Ag82 (the defect's) | 0.00 | 0.00 0.00 0.00 | 0.13 | 0.42 |
| O31 | 2.21 | 1.11 1.10 1.56 | 0.71 | 0.13 |
| O34 | 2.21 | −1.10 1.83 −0.55 | 0.47 | 0.14 |
| O10 | 2.32 | 1.29 −1.79 0.70 | 0.90 | 0.10 |
| O40 | 2.35 | −1.20 −1.11 −1.69 | 0.36 | 0.10 |
| O36 | 2.86 | −1.33 −2.44 0.66 | 0.49 | 0.00 |
| O35 | 2.89 | −2.86 −0.05 0.43 | 0.33 | 0.00 |
| O21 | 2.89 | 1.49 −1.31 −2.10 | 0.28 | 0.01 |
| O8 | 2.99 | 2.97 0.21 −0.30 | 0.57 | 0.00 |
| O32 | 3.01 | −0.26 −0.97 2.84 | 0.72 | 0.00 |
| O42 | 3.02 | 1.62 2.38 −0.92 | 0.13 | 0.00 |
| O47 | 3.08 | −0.04 1.04 −2.90 | 0.30 | 0.08 |
| O39 | 3.19 | −1.56 1.49 2.35 | 0.38 | 0.01 |
| Ti71 | 3.28 | −0.03 −2.62 1.98 | 0.08 | 0.00 |
| O38 | 4.48 | −2.15 3.78 1.08 | 0.68 | 0.01 |
| O11 | 4.52 | 2.23 3.67 1.41 | 0.49 | 0.00 |
| O27 | 4.59 | 1.67 0.42 4.25 | 0.54 | 0.00 |
| O9 | 4.67 | 4.17 −2.01 0.66 | 0.32 | 0.00 |
| O53 | 4.78 | 0.47 2.85 3.80 | 0.51 | 0.01 |
| O33 | 4.86 | −1.51 −3.48 3.03 | 0.71 | 0.00 |
| O37 | 4.89 | −4.16 −2.49 0.64 | 0.45 | 0.00 |
| O28 | 5.05 | −0.98 0.71 4.90 | 0.32 | 0.14 |
| O7 | 5.06 | 4.33 2.59 −0.31 | 0.39 | 0.00 |
| Pb90 | 5.46 | 0.05 1.86 −5.14 | 0.10 | 0.20 |
| O29 | 5.78 | −2.68 −1.58 4.87 | 0.34 | 0.01 |
| O22 | 6.95 | −1.13 3.86 −5.67 | 0.33 | 0.17 |

VASP's levels round the last filled one were these, in eV.

```
 spin component 1
 k-point     1 :       0.2300   -0.2720   -0.3330
  band No.  band energies     occupation
    348       2.9500      1.00000
    349       2.9707      1.00000
    350       3.0230      1.00000
    351       3.0724      1.00000
    352       3.2403      1.00000
    353       3.4129      1.00000
    354       5.6335      0.00000
    355       5.6822      0.00000
    356       5.8340      0.00000
    357       5.8844      0.00000
    358       5.9835      0.00000
    359       6.0131      0.00000
 spin component 2
 k-point     1 :       0.2300   -0.2720   -0.3330
  band No.  band energies     occupation
    346       2.9267      1.00000
    347       2.9659      1.00000
    348       2.9833      1.00000
    349       3.0196      1.00000
    350       3.0531      1.00000
    351       3.1020      1.00000
    352       3.8559      0.00000
    353       4.0699      0.00000
    354       5.6448      0.00000
    355       5.6878      0.00000
    356       5.8395      0.00000
    357       5.8894      0.00000
```

The mean potential at the atoms differs from the perfect cell's so that +0.030 eV is added to each, and the perfect cell's highest filled level, 3.142 eV, is taken away. The shares are from VASP's projections on the atoms.

| Spin | Band | Level (eV) | Filling | Atoms spanned | Largest shares |
|---|---|---|---|---|---|
| up | 352 | 0.13 | 1.00 | 7.3 | Ag82 32%, O34 10%, O31 10% |
| up | 353 | 0.30 | 1.00 | 11.3 | Pb90 23%, O22 10%, O28 10% |
| up | 354 | 2.52 | 0.00 | 26.7 | Hg83 10%, Hg86 7%, Ti69 7% |
| down | 351 | −0.01 | 1.00 | 30.7 | O33 9%, Hg85 7%, O36 6% |
| down | 352 | 0.74 | 0.00 | 9.7 | Pb90 24%, O22 13%, O28 11% |
| down | 353 | 0.96 | 0.00 | 4.5 | Ag82 44%, O31 10%, O34 10% |

VASP's potentials at the atoms were these, in eV.

```
       1 -73.9453       2 -73.9017       3 -73.9092       4 -74.1608       5 -74.0945
       6 -74.2003       7 -74.1165       8 -73.9796       9 -73.9271      10 -74.3270
      11 -74.2260      12 -74.1566      13 -73.8471      14 -73.9536      15 -73.8973
      16 -73.9205      17 -73.8000      18 -73.8527      19 -73.9954      20 -73.8392
      21 -73.8183      22 -74.1435      23 -74.0260      24 -73.8390      25 -74.1537
      26 -74.1697      27 -74.1552      28 -74.1558      29 -74.1667      30 -74.0070
      31 -74.3238      32 -74.1083      33 -74.1868      34 -74.2176      35 -74.0791
      36 -74.0229      37 -74.1376      38 -74.2061      39 -74.2413      40 -74.1076
      41 -73.8020      42 -73.9504      43 -73.8985      44 -73.9363      45 -73.7770
      46 -73.8897      47 -74.0784      48 -73.7867      49 -73.8364      50 -74.0692
      51 -73.7896      52 -74.0368      53 -74.2918      54 -74.1181      55 -58.3497
      56 -58.1857      57 -58.1285      58 -58.1272      59 -58.1686      60 -58.3427
      61 -58.2918      62 -58.2870      63 -58.2211      64 -58.3394      65 -58.1778
      66 -58.2060      67 -58.1469      68 -58.2455      69 -58.3562      70 -58.3232
      71 -58.3154      72 -58.2303      73 -39.3339      74 -39.2160      75 -39.2110
      76 -39.2382      77 -39.1749      78 -39.2677      79 -39.2770      80 -39.2451
      81 -39.1974      82 -79.2385      83 -43.4498      84 -43.3852      85 -43.3821
      86 -43.3955      87 -43.3945      88 -43.5394      89 -98.2420      90 -98.4808
```

The point-charge model gives +0.013 eV for the images. Beyond 4.32 Å the 63 far atoms' potentials differ from the model's by +0.023 V, with a scatter of 0.111 V. So E_corr = 0.013 − (+1)(0.023) = −0.010 eV.

E_defect − E_perfect = −1359.6291 − (−1357.6138) = −2.015 eV.

With the second sampling of k the same atoms gave this.

```
   1 F= -.13596052E+04 E0= -.13596052E+04  d E =-.144190E-18  mag=     2.0000
```

There the difference is −1359.6052 − (−1357.5574) = −2.048 eV. The error bar is √(0.033² + 0.111² + 0.002²), which is rounded to 0.12 eV.

Against the pure elements, with E_F = 0, E_f = −2.015 + (−0.010) + (−14.833) − (−21.035) + (+1)(2.666) = 6.84 ± 0.12 eV. It becomes 6.84 + (−7.43) − (−0.35) = −0.24 eV when O-rich and 6.84 + (−6.69) − (0.00) = 0.15 eV when O-poor. The first start shown for this charge has a formation energy lower by 0.449 eV, and that one counts.

##### Charge 0

VASP printed this energy after each step of the relaxation, in eV, and then these last iterations.

```
   1 F= -.13553970E+04 E0= -.13553966E+04  d E =-.718729E-03  mag=     0.9653
   1 F= -.13554853E+04 E0= -.13554853E+04  d E =-.135549E+04  mag=     1.0000
   2 F= -.13557036E+04 E0= -.13557036E+04  d E =-.135570E+04  mag=     1.0000
   3 F= -.13557167E+04 E0= -.13557167E+04  d E =-.135572E+04  mag=     1.0000
   4 F= -.13557484E+04 E0= -.13557484E+04  d E =-.135575E+04  mag=     1.0000
   5 F= -.13557747E+04 E0= -.13557747E+04  d E =-.135577E+04  mag=     0.9999
   6 F= -.13557905E+04 E0= -.13557905E+04  d E =-.135579E+04  mag=     1.0000
   7 F= -.13558288E+04 E0= -.13558288E+04  d E =-.135583E+04  mag=     1.0001
   8 F= -.13558529E+04 E0= -.13558529E+04  d E =-.135585E+04  mag=     0.9999
   9 F= -.13558667E+04 E0= -.13558667E+04  d E =-.135587E+04  mag=     1.0000
  10 F= -.13558872E+04 E0= -.13558872E+04  d E =-.135589E+04  mag=     1.0000
  11 F= -.13559097E+04 E0= -.13559097E+04  d E =-.135591E+04  mag=     1.0000
  12 F= -.13559269E+04 E0= -.13559269E+04  d E =-.135593E+04  mag=     1.0001
  13 F= -.13559475E+04 E0= -.13559475E+04  d E =-.135595E+04  mag=     1.0000
  14 F= -.13559724E+04 E0= -.13559724E+04  d E =-.135597E+04  mag=     1.0000
  15 F= -.13559994E+04 E0= -.13559994E+04  d E =-.135600E+04  mag=     1.0000
  16 F= -.13560282E+04 E0= -.13560282E+04  d E =-.135603E+04  mag=     1.0000
  17 F= -.13560441E+04 E0= -.13560441E+04  d E =-.135604E+04  mag=     1.0000
  18 F= -.13560541E+04 E0= -.13560541E+04  d E =-.135605E+04  mag=     1.0000
  19 F= -.13560600E+04 E0= -.13560600E+04  d E =-.135606E+04  mag=     1.0000
  20 F= -.13560617E+04 E0= -.13560617E+04  d E =-.135606E+04  mag=     1.0000
  21 F= -.13560665E+04 E0= -.13560665E+04  d E =-.135607E+04  mag=     1.0000
  22 F= -.13560698E+04 E0= -.13560698E+04  d E =-.135607E+04  mag=     1.0000
  23 F= -.13560729E+04 E0= -.13560729E+04  d E =-.135607E+04  mag=     1.0000
  24 F= -.13560766E+04 E0= -.13560766E+04  d E =-.135608E+04  mag=     1.0000
  25 F= -.13560783E+04 E0= -.13560783E+04  d E =-.135608E+04  mag=     1.0000
  26 F= -.13560815E+04 E0= -.13560815E+04  d E =-.135608E+04  mag=     1.0000
  27 F= -.13560830E+04 E0= -.13560830E+04  d E =-.135608E+04  mag=     1.0000
  28 F= -.13560853E+04 E0= -.13560853E+04  d E =-.135609E+04  mag=     1.0000
  29 F= -.13560873E+04 E0= -.13560873E+04  d E =-.135609E+04  mag=     1.0000
  30 F= -.13560892E+04 E0= -.13560892E+04  d E =-.135609E+04  mag=     1.0000
  31 F= -.13560913E+04 E0= -.13560913E+04  d E =-.135609E+04  mag=     1.0000
  32 F= -.13560911E+04 E0= -.13560911E+04  d E =-.135609E+04  mag=     1.0000
  33 F= -.13560936E+04 E0= -.13560936E+04  d E =-.135609E+04  mag=     1.0000
   1 F= -.13560943E+04 E0= -.13560943E+04  d E =-.710200E-26  mag=     1.0000

       N       E                     dE             d eps       ncg     rms          rms(c)
...
DAV:   4    -0.135609649843E+04   -0.19019E-02   -0.92783E-02  1752   0.637E-01    0.450E-01
DAV:   5    -0.135609429950E+04    0.21989E-02   -0.13459E-02  2072   0.318E-01    0.275E-01
DAV:   6    -0.135609458849E+04   -0.28899E-03   -0.18240E-02  1616   0.264E-01    0.189E-01
DAV:   7    -0.135609428812E+04    0.30037E-03   -0.24392E-03  1504   0.143E-01    0.125E-01
DAV:   8    -0.135609422333E+04    0.64790E-04   -0.33702E-03  1520   0.124E-01    0.702E-02
DAV:   9    -0.135609425146E+04   -0.28127E-04   -0.57364E-04   976   0.625E-02
   1 F= -.13560943E+04 E0= -.13560943E+04  d E =-.710200E-26  mag=     1.0000

  free  energy   TOTEN  =     -1356.09425146 eV
  energy  without entropy=    -1356.09425146  energy(sigma->0) =    -1356.09425146
```

It has 1 hole more than the nominal charges would give. It started from PET-MAD's structure, with the bonds round one or two ions bent to hold the extra charge, slightly shaken. In 35 steps F fell by 0.70 eV, E0 ended at −1356.0943 eV, and the largest force ended at 0.039 eV/Å. The cell's moment is 1.00 μB. The relaxation and the second sampling of k took 77 min of wall time on 16 CPU cores.

Its atoms are O 1 to 54, Ti 55 to 72, Sr 73 to 81, Ag 82, Hg 83 to 88 and Pb 89 to 90. These are the relaxed atoms nearest to the defect, and any others that moved far or hold much spin, with the moments that VASP found in their spheres.

| Atom | From the defect (Å) | Offset x, y, z (Å) | Moved (Å) | Moment (μB) |
|---|---|---|---|---|
| Ag82 (the defect's) | 0.00 | 0.00 0.00 0.00 | 0.12 | 0.40 |
| O31 | 2.21 | 1.09 1.13 1.55 | 0.67 | 0.14 |
| O34 | 2.22 | −1.12 1.84 −0.54 | 0.46 | 0.15 |
| O40 | 2.33 | −1.21 −1.10 −1.67 | 0.37 | 0.10 |
| O10 | 2.44 | 1.35 −1.90 0.71 | 0.77 | 0.07 |
| O36 | 2.75 | −1.27 −2.35 0.66 | 0.36 | 0.00 |
| O21 | 2.89 | 1.51 −1.36 −2.06 | 0.28 | 0.00 |
| O8 | 2.98 | 2.96 0.15 −0.23 | 0.53 | 0.00 |
| O35 | 2.99 | −2.97 −0.06 0.26 | 0.17 | 0.00 |
| O47 | 2.99 | 0.07 1.01 −2.82 | 0.26 | 0.00 |
| O39 | 2.99 | −1.62 1.17 2.23 | 0.08 | 0.00 |
| O42 | 3.00 | 1.64 2.34 −0.90 | 0.14 | 0.00 |
| O32 | 3.09 | 0.19 −0.98 2.93 | 0.38 | 0.00 |
| Ti72 | 3.26 | −2.69 −1.78 −0.50 | 0.06 | 0.00 |
| O38 | 4.48 | −2.23 3.72 1.14 | 0.61 | 0.01 |
| O11 | 4.50 | 2.25 3.64 1.39 | 0.44 | 0.01 |
| O7 | 5.02 | 4.32 2.52 −0.34 | 0.32 | 0.00 |

VASP's levels round the last filled one were these, in eV.

```
 spin component 1
 k-point     1 :       0.2300   -0.2720   -0.3330
  band No.  band energies     occupation
    348       2.9654      1.00000
    349       3.0113      1.00000
    350       3.0683      1.00000
    351       3.1048      1.00000
    352       3.1827      1.00000
    353       3.2339      1.00000
    354       5.6025      0.00000
    355       5.6955      0.00000
    356       5.8599      0.00000
    357       5.9063      0.00000
    358       5.9702      0.00000
    359       6.0144      0.00000
 spin component 2
 k-point     1 :       0.2300   -0.2720   -0.3330
  band No.  band energies     occupation
    347       2.9698      1.00000
    348       2.9932      1.00000
    349       3.0304      1.00000
    350       3.0811      1.00000
    351       3.1386      1.00000
    352       3.2178      1.00000
    353       3.9840      0.00000
    354       5.6078      0.00000
    355       5.6980      0.00000
    356       5.8639      0.00000
    357       5.9098      0.00000
    358       5.9724      0.00000
```

The mean potential at the atoms differs from the perfect cell's so that +0.005 eV is added to each, and the perfect cell's highest filled level, 3.142 eV, is taken away. The shares are from VASP's projections on the atoms.

| Spin | Band | Level (eV) | Filling | Atoms spanned | Largest shares |
|---|---|---|---|---|---|
| up | 353 | 0.10 | 1.00 | 21.8 | Ag82 14%, Pb90 7%, O31 6% |
| up | 354 | 2.46 | 0.00 | 24.4 | Hg86 12%, Hg83 9%, Ti60 5% |
| down | 352 | 0.08 | 1.00 | 26.4 | Pb90 11%, O28 7%, O22 7% |
| down | 353 | 0.85 | 0.00 | 4.1 | Ag82 45%, O34 12%, O31 10% |

E_defect − E_perfect = −1356.0943 − (−1357.6138) = 1.520 eV.

With the second sampling of k the same atoms gave this.

```
   1 F= -.13560031E+04 E0= -.13560031E+04  d E =-.436175E-13  mag=     1.0000
```

There the difference is −1356.0031 − (−1357.5574) = 1.554 eV. The error bar is √(0.035² + 0.001²), which is rounded to 0.04 eV.

Against the pure elements, with E_F = 0, E_f = 1.520 + (−14.833) − (−21.035) = 7.72 ± 0.04 eV. It becomes 7.72 + (−7.43) − (−0.35) = 0.64 eV when O-rich and 7.72 + (−6.69) − (0.00) = 1.03 eV when O-poor.

##### Charge −1

VASP printed this energy after each step of the relaxation, in eV, and then these last iterations.

```
   1 F= -.13519941E+04 E0= -.13519941E+04  d E =-.140702E-16
   1 F= -.13518578E+04 E0= -.13518578E+04  d E =-.135186E+04
   2 F= -.13523130E+04 E0= -.13523130E+04  d E =-.135231E+04
   3 F= -.13523986E+04 E0= -.13523986E+04  d E =-.135240E+04
   4 F= -.13524176E+04 E0= -.13524176E+04  d E =-.135242E+04
   5 F= -.13524325E+04 E0= -.13524325E+04  d E =-.135243E+04
   6 F= -.13524350E+04 E0= -.13524350E+04  d E =-.135244E+04
   7 F= -.13524375E+04 E0= -.13524375E+04  d E =-.135244E+04
   8 F= -.13524388E+04 E0= -.13524388E+04  d E =-.135244E+04
   9 F= -.13524394E+04 E0= -.13524394E+04  d E =-.135244E+04
  10 F= -.13524407E+04 E0= -.13524407E+04  d E =-.135244E+04
   1 F= -.13524407E+04 E0= -.13524407E+04  d E =-.357460E-37

       N       E                     dE             d eps       ncg     rms          rms(c)
...
DAV:   3    -0.135245147524E+04    0.38013E-01   -0.85800E-02   896   0.107E+00    0.696E-01
DAV:   4    -0.135244367277E+04    0.78025E-02   -0.19012E-01   928   0.121E+00    0.535E-01
DAV:   5    -0.135244334692E+04    0.32585E-03   -0.44604E-02   824   0.535E-01    0.524E-01
DAV:   6    -0.135244069169E+04    0.26552E-02   -0.34373E-02  1024   0.370E-01    0.158E-01
DAV:   7    -0.135244076681E+04   -0.75112E-04   -0.36869E-03   808   0.165E-01    0.908E-02
DAV:   8    -0.135244067306E+04    0.93742E-04   -0.49669E-04   464   0.113E-01
   1 F= -.13524407E+04 E0= -.13524407E+04  d E =-.357460E-37

  free  energy   TOTEN  =     -1352.44067306 eV
  energy  without entropy=    -1352.44067306  energy(sigma->0) =    -1352.44067306
```

At this charge every ion could keep its nominal one. It started from the perfect crystal's positions, slightly shaken. In 12 steps F fell by 0.45 eV, E0 ended at −1352.4407 eV, and the largest force ended at 0.038 eV/Å. Its electrons are even in number, and this run had no unpaired spins. The relaxation and the second sampling of k took 18 min of wall time on 16 CPU cores.

Its atoms are O 1 to 54, Ti 55 to 72, Sr 73 to 81, Ag 82, Hg 83 to 88 and Pb 89 to 90. These are the relaxed atoms nearest to the defect, and any others that moved far.

| Atom | From the defect (Å) | Offset x, y, z (Å) | Moved (Å) |
|---|---|---|---|
| Ag82 (the defect's) | 0.00 | 0.00 0.00 0.00 | 0.04 |
| O36 | 2.42 | −1.08 −2.10 0.55 | 0.08 |
| O31 | 2.51 | 0.91 1.64 1.67 | 0.06 |
| O34 | 2.57 | −1.33 2.15 −0.49 | 0.02 |
| O8 | 2.61 | 2.60 −0.07 0.03 | 0.10 |
| O21 | 2.77 | 1.32 −1.50 −1.92 | 0.09 |
| O47 | 2.81 | −0.07 0.86 −2.67 | 0.08 |
| O40 | 2.81 | −1.49 −1.36 −1.97 | 0.04 |
| O42 | 2.87 | 1.55 2.25 −0.88 | 0.09 |
| O32 | 2.93 | 0.35 −0.93 2.76 | 0.12 |
| O39 | 3.01 | −1.72 1.13 2.20 | 0.09 |
| O35 | 3.02 | −3.01 −0.09 0.15 | 0.08 |
| O10 | 3.26 | 1.68 −2.64 0.92 | 0.05 |
| Ti55 | 3.27 | 2.64 1.81 0.65 | 0.05 |

VASP's levels round the last filled one were these, in eV.

```
 k-point     1 :       0.2300   -0.2720   -0.3330
  band No.  band energies     occupation
    348       3.0395      2.00000
    349       3.0888      2.00000
    350       3.1074      2.00000
    351       3.1606      2.00000
    352       3.2235      2.00000
    353       3.3170      2.00000
    354       5.6377      0.00000
    355       5.7153      0.00000
    356       5.8658      0.00000
    357       5.9232      0.00000
    358       5.9914      0.00000
    359       6.0281      0.00000
```

The mean potential at the atoms differs from the perfect cell's so that −0.006 eV is added to each, and the perfect cell's highest filled level, 3.142 eV, is taken away. The shares are from VASP's projections on the atoms.

| Band | Level (eV) | Filling | Atoms spanned | Largest shares |
|---|---|---|---|---|
| 353 | 0.17 | 1.00 | 4.9 | Ag82 42%, O31 15%, O40 5% |
| 354 | 2.49 | 0.00 | 30.4 | Hg86 6%, Hg83 5%, Ti71 5% |

VASP's potentials at the atoms were these, in eV.

```
       1 -73.9631       2 -73.8934       3 -73.9174       4 -74.0966       5 -74.1262
       6 -74.2340       7 -73.8746       8 -74.0121       9 -73.9207      10 -74.2609
      11 -73.9826      12 -74.2423      13 -73.7933      14 -73.7731      15 -73.8185
      16 -73.8076      17 -73.7370      18 -73.7943      19 -73.8070      20 -73.7523
      21 -73.9002      22 -73.8647      23 -73.8662      24 -73.7910      25 -74.1098
      26 -74.0431      27 -74.1695      28 -73.9612      29 -73.9010      30 -73.9346
      31 -74.2522      32 -74.1803      33 -74.2389      34 -74.0839      35 -73.9780
      36 -74.0894      37 -74.1989      38 -73.9761      39 -74.3248      40 -73.9149
      41 -73.7847      42 -73.9510      43 -73.8265      44 -73.7223      45 -73.7924
      46 -73.7723      47 -73.8834      48 -73.7428      49 -73.8531      50 -73.8769
      51 -73.8032      52 -74.1020      53 -74.0131      54 -74.1891      55 -58.2785
      56 -58.0289      57 -58.0187      58 -58.0206      59 -58.1406      60 -58.3353
      61 -58.1762      62 -58.3251      63 -58.1924      64 -58.2618      65 -58.0886
      66 -58.0111      67 -58.0605      68 -58.1444      69 -58.3635      70 -58.1954
      71 -58.3872      72 -58.1922      73 -39.2728      74 -39.4706      75 -39.4479
      76 -39.3869      77 -39.3122      78 -39.4862      79 -39.3880      80 -39.4022
      81 -39.2505      82 -77.3805      83 -43.4319      84 -43.5731      85 -43.5534
      86 -43.4377      87 -43.5708      88 -43.6084      89 -98.3012      90 -98.2745
```

The point-charge model gives +0.013 eV for the images. Beyond 4.32 Å the 63 far atoms' potentials differ from the model's by −0.037 V, with a scatter of 0.020 V. So E_corr = 0.013 − (−1)(−0.037) = −0.024 eV.

E_defect − E_perfect = −1352.4407 − (−1357.6138) = 5.173 eV.

With the second sampling of k the same atoms gave this.

```
   1 F= -.13523734E+04 E0= -.13523734E+04  d E =-.205312E-17
```

There the difference is −1352.3734 − (−1357.5574) = 5.184 eV. The error bar is √(0.011² + 0.020² + 0.001²), which is rounded to 0.03 eV.

Against the pure elements, with E_F = 0, E_f = 5.173 + (−0.024) + (−14.833) − (−21.035) + (−1)(2.666) = 8.69 ± 0.03 eV. It becomes 8.69 + (−7.43) − (−0.35) = 1.60 eV when O-rich and 8.69 + (−6.69) − (0.00) = 1.99 eV when O-poor.

##### Its transition levels

Its lowest states cross where E_F = (8.69 − (6.39))/2 = 1.15 eV, from +1 to −1.

#### The Nb-on-Ti substitute, on site Ti7

##### Charge +1

VASP printed this energy after each step of the relaxation, in eV, and then these last iterations.

```
   1 F= -.13727534E+04 E0= -.13727534E+04  d E =-.128302E-11
   1 F= -.13723806E+04 E0= -.13723806E+04  d E =-.137238E+04
   2 F= -.13731309E+04 E0= -.13731309E+04  d E =-.137313E+04
   3 F= -.13731209E+04 E0= -.13731209E+04  d E =-.137312E+04
   4 F= -.13731559E+04 E0= -.13731559E+04  d E =-.137316E+04
   5 F= -.13731575E+04 E0= -.13731575E+04  d E =-.137316E+04
   6 F= -.13731607E+04 E0= -.13731607E+04  d E =-.137316E+04
   7 F= -.13731616E+04 E0= -.13731616E+04  d E =-.137316E+04
   8 F= -.13731629E+04 E0= -.13731629E+04  d E =-.137316E+04
   1 F= -.13731631E+04 E0= -.13731631E+04  d E =-.333741E-17

       N       E                     dE             d eps       ncg     rms          rms(c)
...
DAV:   2    -0.137317526068E+04    0.24335E-01   -0.19465E-01   832   0.149E+00    0.744E-01
DAV:   3    -0.137316412558E+04    0.11135E-01   -0.37542E-02   984   0.683E-01    0.322E-01
DAV:   4    -0.137316362840E+04    0.49718E-03   -0.28425E-02   856   0.406E-01    0.231E-01
DAV:   5    -0.137316316866E+04    0.45974E-03   -0.48766E-03  1024   0.201E-01    0.153E-01
DAV:   6    -0.137316317945E+04   -0.10785E-04   -0.47567E-03   736   0.145E-01    0.990E-02
DAV:   7    -0.137316309765E+04    0.81794E-04   -0.53690E-04   436   0.907E-02
   1 F= -.13731631E+04 E0= -.13731631E+04  d E =-.333741E-17

  free  energy   TOTEN  =     -1373.16309765 eV
  energy  without entropy=    -1373.16309765  energy(sigma->0) =    -1373.16309765
```

At this charge every ion could keep its nominal one. It started from the perfect crystal's positions, slightly shaken. In 10 steps F fell by 0.41 eV, E0 ended at −1373.1631 eV, and the largest force ended at 0.036 eV/Å. Its electrons are even in number, and this run had no unpaired spins. The relaxation and the second sampling of k took 19 min of wall time on 16 CPU cores.

Its atoms are O 1 to 54, Ti 55 to 71, Sr 72 to 81, Nb 82, Hg 83 to 88 and Pb 89 to 90. These are the relaxed atoms nearest to the defect, and any others that moved far.

| Atom | From the defect (Å) | Offset x, y, z (Å) | Moved (Å) |
|---|---|---|---|
| Nb82 (the defect's) | 0.00 | 0.00 0.00 0.00 | 0.03 |
| O26 | 1.91 | −0.02 −1.80 −0.66 | 0.04 |
| O30 | 1.94 | 1.50 −0.26 1.21 | 0.05 |
| O49 | 1.99 | −1.21 −0.30 1.56 | 0.04 |
| O33 | 2.02 | 1.13 0.80 −1.47 | 0.05 |
| O29 | 2.05 | −0.19 1.97 0.52 | 0.08 |
| O52 | 2.10 | −1.83 0.12 −1.01 | 0.06 |
| Sr76 | 3.37 | −2.75 1.82 0.71 | 0.05 |
| Hg87 | 3.40 | 2.79 −1.83 −0.66 | 0.04 |
| Hg84 | 3.40 | −2.79 −1.84 −0.65 | 0.06 |
| Hg86 | 3.42 | 0.01 2.78 −1.99 | 0.06 |
| Pb89 | 3.42 | 0.10 −2.76 2.02 | 0.10 |
| Hg85 | 3.43 | 0.00 −0.94 −3.30 | 0.06 |
| Sr81 | 3.45 | 2.84 1.84 0.70 | 0.06 |

VASP's levels round the last filled one were these, in eV.

```
 k-point     1 :       0.2300   -0.2720   -0.3330
  band No.  band energies     occupation
    347       2.9143      2.00000
    348       2.9255      2.00000
    349       2.9511      2.00000
    350       3.0317      2.00000
    351       3.0607      2.00000
    352       3.1380      2.00000
    353       5.6246      0.00000
    354       5.7185      0.00000
    355       5.8388      0.00000
    356       5.9205      0.00000
    357       5.9894      0.00000
    358       6.0231      0.00000
```

The mean potential at the atoms differs from the perfect cell's so that +0.004 eV is added to each, and the perfect cell's highest filled level, 3.142 eV, is taken away. The shares are from VASP's projections on the atoms.

| Band | Level (eV) | Filling | Atoms spanned | Largest shares |
|---|---|---|---|---|
| 352 | 0.00 | 1.00 | 32 | O16 6%, O19 6%, O46 5% |
| 353 | 2.49 | 0.00 | 25.9 | Ti69 6%, Ti60 6%, Ti61 6% |

VASP's potentials at the atoms were these, in eV.

```
       1 -73.9928       2 -73.8988       3 -73.9399       4 -74.1132       5 -74.2332
       6 -74.2644       7 -73.9403       8 -73.9277       9 -73.9701      10 -74.2829
      11 -74.0324      12 -74.2670      13 -73.8722      14 -73.8271      15 -73.8483
      16 -73.8315      17 -73.7870      18 -73.8105      19 -73.8295      20 -73.7824
      21 -73.8180      22 -73.8634      23 -73.9128      24 -73.8284      25 -74.1211
      26 -74.3875      27 -74.2359      28 -73.9960      29 -74.0644      30 -74.2948
      31 -74.1249      32 -74.1522      33 -74.4670      34 -73.9552      35 -73.9222
      36 -73.9268      37 -74.1943      38 -74.0161      39 -74.2828      40 -73.8018
      41 -73.8156      42 -73.8626      43 -73.8380      44 -73.7487      45 -73.8569
      46 -73.8952      47 -73.7871      48 -73.7983      49 -74.0739      50 -73.9360
      51 -73.8605      52 -74.3000      53 -74.0478      54 -74.1968      55 -58.2263
      56 -58.0275      57 -58.0464      58 -58.0376      59 -58.1709      60 -58.3301
      61 -58.2032      62 -58.3168      63 -58.1677      64 -58.2158      65 -58.0407
      66 -58.0172      67 -58.0738      68 -58.2063      69 -58.3373      70 -58.3541
      71 -58.1661      72 -39.2401      73 -39.3686      74 -39.3268      75 -39.3411
      76 -39.2247      77 -39.2266      78 -39.3789      79 -39.3330      80 -39.3517
      81 -39.2721      82 -42.2431      83 -43.3589      84 -43.5661      85 -43.5495
      86 -43.3760      87 -43.5539      88 -43.5325      89 -98.2485      90 -98.2318
```

The point-charge model gives +0.013 eV for the images. Beyond 4.32 Å the 59 far atoms' potentials differ from the model's by −0.007 V, with a scatter of 0.030 V. So E_corr = 0.013 − (+1)(−0.007) = +0.020 eV.

E_defect − E_perfect = −1373.1631 − (−1357.6138) = −15.549 eV.

With the second sampling of k the same atoms gave this.

```
   1 F= -.13731167E+04 E0= -.13731167E+04  d E =-.260513E-16
```

There the difference is −1373.1167 − (−1357.5574) = −15.559 eV. The error bar is √(0.010² + 0.030² + 0.001²), which is rounded to 0.03 eV.

Against the pure elements, with E_F = 0, E_f = −15.549 + (0.020) + (−12.696) − (−24.536) + (+1)(2.666) = −1.02 ± 0.03 eV. It becomes −1.02 + (−9.89) − (−9.60) = −1.32 eV when O-rich and −1.02 + (−8.41) − (−7.75) = −1.69 eV when O-poor.

##### Charge 0

VASP printed this energy after each step of the relaxation, in eV, and then these last iterations.

```
   1 F= -.13661863E+04 E0= -.13661863E+04  d E =-.186604E-08  mag=     1.0004
   1 F= -.13664500E+04 E0= -.13664500E+04  d E =-.136645E+04  mag=     0.9997
   2 F= -.13674005E+04 E0= -.13674005E+04  d E =-.136740E+04  mag=     1.0000
   3 F= -.13674889E+04 E0= -.13674889E+04  d E =-.136749E+04  mag=     0.9996
   4 F= -.13675640E+04 E0= -.13675640E+04  d E =-.136756E+04  mag=     0.9998
   5 F= -.13675869E+04 E0= -.13675869E+04  d E =-.136759E+04  mag=     1.0000
   6 F= -.13676054E+04 E0= -.13676054E+04  d E =-.136761E+04  mag=     1.0001
   7 F= -.13676081E+04 E0= -.13676080E+04  d E =-.136761E+04  mag=     0.9997
   8 F= -.13676134E+04 E0= -.13676134E+04  d E =-.136761E+04  mag=     0.9996
   9 F= -.13676138E+04 E0= -.13676138E+04  d E =-.136761E+04  mag=     0.9999
  10 F= -.13676154E+04 E0= -.13676154E+04  d E =-.136762E+04  mag=     1.0000
   1 F= -.13676151E+04 E0= -.13676151E+04  d E =-.393707E-05  mag=     0.9999

       N       E                     dE             d eps       ncg     rms          rms(c)
...
DAV:   2    -0.136764098762E+04    0.48266E-01   -0.37389E-01  1664   0.209E+00    0.108E+00
DAV:   3    -0.136761899979E+04    0.21988E-01   -0.62154E-02  1832   0.883E-01    0.475E-01
DAV:   4    -0.136761593008E+04    0.30697E-02   -0.53106E-02  1840   0.574E-01    0.289E-01
DAV:   5    -0.136761531627E+04    0.61381E-03   -0.96501E-03  1992   0.281E-01    0.219E-01
DAV:   6    -0.136761520348E+04    0.11279E-03   -0.84264E-03  1488   0.186E-01    0.123E-01
DAV:   7    -0.136761512041E+04    0.83076E-04   -0.12886E-03  1304   0.120E-01
   1 F= -.13676151E+04 E0= -.13676151E+04  d E =-.393707E-05  mag=     0.9999

  free  energy   TOTEN  =     -1367.61512041 eV
  energy  without entropy=    -1367.61511647  energy(sigma->0) =    -1367.61511844
```

It started from PET-MAD's structure, with the bonds round one or two ions bent to hold the extra charge, slightly shaken. In 12 steps F fell by 1.43 eV, E0 ended at −1367.6151 eV, and the largest force ended at 0.040 eV/Å. The cell's moment is 1.00 μB. The relaxation and the second sampling of k took 26 min of wall time on 16 CPU cores.

Its atoms are O 1 to 54, Ti 55 to 71, Sr 72 to 81, Nb 82, Hg 83 to 88 and Pb 89 to 90. These are the relaxed atoms nearest to the defect, and any others that moved far or hold much spin, with the moments that VASP found in their spheres.

| Atom | From the defect (Å) | Offset x, y, z (Å) | Moved (Å) | Moment (μB) |
|---|---|---|---|---|
| Nb82 (the defect's) | 0.00 | 0.00 0.00 0.00 | 0.05 | 0.03 |
| O26 | 1.93 | −0.06 −1.83 −0.60 | 0.05 | 0.00 |
| O30 | 1.96 | 1.50 −0.29 1.23 | 0.04 | 0.00 |
| O33 | 1.98 | 1.14 0.70 −1.46 | 0.06 | 0.02 |
| O49 | 2.02 | −1.22 −0.34 1.58 | 0.03 | 0.00 |
| O29 | 2.03 | −0.17 1.94 0.59 | 0.03 | 0.01 |
| O52 | 2.07 | −1.80 0.15 −1.01 | 0.03 | 0.01 |
| Sr76 | 3.37 | −2.75 1.81 0.73 | 0.04 | 0.00 |
| Hg87 | 3.39 | 2.78 −1.83 −0.65 | 0.05 | 0.02 |
| Hg86 | 3.41 | −0.01 2.77 −1.98 | 0.06 | 0.11 |
| Hg85 | 3.42 | −0.01 −0.95 −3.28 | 0.06 | 0.03 |
| Pb89 | 3.42 | 0.08 −2.75 2.02 | 0.08 | 0.00 |
| Hg84 | 3.43 | −2.81 −1.85 −0.65 | 0.08 | 0.04 |
| Sr81 | 3.45 | 2.83 1.84 0.71 | 0.06 | 0.00 |

VASP's levels round the last filled one were these, in eV.

```
 spin component 1
 k-point     1 :       0.2300   -0.2720   -0.3330
  band No.  band energies     occupation
    348       2.9275      1.00000
    349       2.9447      1.00000
    350       3.0297      1.00000
    351       3.0598      1.00000
    352       3.1290      1.00000
    353       5.4058      0.99997
    354       5.6532      0.00000
    355       5.8353      0.00000
    356       5.8714      0.00000
    357       5.9430      0.00000
    358       5.9606      0.00000
    359       6.0482      0.00000
 spin component 2
 k-point     1 :       0.2300   -0.2720   -0.3330
  band No.  band energies     occupation
    347       2.9174      1.00000
    348       2.9356      1.00000
    349       2.9527      1.00000
    350       3.0409      1.00000
    351       3.0709      1.00000
    352       3.1344      1.00000
    353       5.5187      0.00003
    354       5.6866      0.00000
    355       5.8534      0.00000
    356       5.9235      0.00000
    357       5.9903      0.00000
    358       6.0045      0.00000
```

The mean potential at the atoms differs from the perfect cell's so that −0.014 eV is added to each, and the perfect cell's highest filled level, 3.142 eV, is taken away. The shares are from VASP's projections on the atoms.

| Spin | Band | Level (eV) | Filling | Atoms spanned | Largest shares |
|---|---|---|---|---|---|
| up | 353 | 2.25 | 1.00 | 22 | Hg86 13%, Hg83 10%, Hg88 4% |
| up | 354 | 2.50 | 0.00 | 21.2 | Ti70 6%, Ti64 6%, Ti59 6% |
| down | 352 | −0.02 | 1.00 | 31.1 | O16 6%, O19 6%, O46 6% |
| down | 353 | 2.36 | 0.00 | 25.5 | Hg86 11%, Hg83 9%, Hg88 5% |

The orbital that holds the electron, or part of it, spans 22 atoms and lies near the conduction band's edge, so the electron has gone to the band. From this start the defect doesn't localise that carrier, so this isn't counted as a charge state of its own. The carrier is taken as free, which leaves out any weaker binding.

##### Its transition levels

Only charge +1 counts as a state of its own, so no level is found.

#### The Ag-on-Pb substitute, on site Pb1

##### Charge +1, started with one Pb oxidised by two

VASP printed this energy after each step of the relaxation, in eV, and then these last iterations.

```
   1 F= -.13172629E+04 E0= -.13172553E+04  d E =-.153462E-01
   1 F= -.13210884E+04 E0= -.13210792E+04  d E =-.132109E+04
   2 F= -.13218215E+04 E0= -.13218121E+04  d E =-.132182E+04
   3 F= -.13203308E+04 E0= -.13203222E+04  d E =-.132033E+04
   4 F= -.13223735E+04 E0= -.13223654E+04  d E =-.132237E+04
   5 F= -.13226735E+04 E0= -.13226735E+04  d E =-.132267E+04
   6 F= -.13228674E+04 E0= -.13228674E+04  d E =-.132287E+04
   7 F= -.13229715E+04 E0= -.13229715E+04  d E =-.132297E+04
   8 F= -.13230196E+04 E0= -.13230196E+04  d E =-.132302E+04
   9 F= -.13230563E+04 E0= -.13230563E+04  d E =-.132306E+04
  10 F= -.13230686E+04 E0= -.13230686E+04  d E =-.132307E+04
  11 F= -.13230953E+04 E0= -.13230953E+04  d E =-.132310E+04
  12 F= -.13230745E+04 E0= -.13230745E+04  d E =-.132307E+04
  13 F= -.13231088E+04 E0= -.13231088E+04  d E =-.132311E+04
  14 F= -.13231104E+04 E0= -.13231104E+04  d E =-.132311E+04
  15 F= -.13231046E+04 E0= -.13231046E+04  d E =-.132310E+04
  16 F= -.13231133E+04 E0= -.13231133E+04  d E =-.132311E+04
  17 F= -.13228332E+04 E0= -.13228332E+04  d E =-.132283E+04
  18 F= -.13231160E+04 E0= -.13231160E+04  d E =-.132312E+04
  19 F= -.13231168E+04 E0= -.13231168E+04  d E =-.132312E+04
  20 F= -.13231157E+04 E0= -.13231157E+04  d E =-.132312E+04
  21 F= -.13231173E+04 E0= -.13231173E+04  d E =-.132312E+04
  22 F= -.13231101E+04 E0= -.13231101E+04  d E =-.132311E+04
  23 F= -.13231188E+04 E0= -.13231188E+04  d E =-.132312E+04
   1 F= -.13231193E+04 E0= -.13231193E+04  d E =-.165179E-17
   1 F= -.13226802E+04 E0= -.13226802E+04  d E =-.100469E-12
   1 F= -.13230783E+04 E0= -.13230783E+04  d E =-.605121E-17
   1 F= -.13230783E+04 E0= -.13230783E+04  d E =-.142512E-19
   1 F= -.13230661E+04 E0= -.13230661E+04  d E =-.132307E+04
   2 F= -.13231220E+04 E0= -.13231220E+04  d E =-.132312E+04
   3 F= -.13231230E+04 E0= -.13231230E+04  d E =-.132312E+04
   4 F= -.13231266E+04 E0= -.13231266E+04  d E =-.132313E+04
   5 F= -.13231266E+04 E0= -.13231266E+04  d E =-.132313E+04
   6 F= -.13231279E+04 E0= -.13231279E+04  d E =-.132313E+04
   1 F= -.13231281E+04 E0= -.13231281E+04  d E =-.104067E-18

       N       E                     dE             d eps       ncg     rms          rms(c)
...
DAV:   5    -0.132313073982E+04    0.16120E-02   -0.49489E-02   944   0.555E-01    0.439E-01
DAV:   6    -0.132312863342E+04    0.21064E-02   -0.37931E-02   856   0.429E-01    0.255E-01
DAV:   7    -0.132312849088E+04    0.14254E-03   -0.55490E-03   932   0.219E-01    0.171E-01
DAV:   8    -0.132312805488E+04    0.43600E-03   -0.34425E-03   840   0.168E-01    0.100E-01
DAV:   9    -0.132312824568E+04   -0.19081E-03   -0.24474E-03   828   0.107E-01    0.114E-01
DAV:  10    -0.132312812359E+04    0.12209E-03   -0.31397E-04   424   0.559E-02
   1 F= -.13231281E+04 E0= -.13231281E+04  d E =-.104067E-18

  free  energy   TOTEN  =     -1323.12812359 eV
  energy  without entropy=    -1323.12812359  energy(sigma->0) =    -1323.12812359
```

It has 2 holes more than the nominal charges would give. It started from the atoms of charge 0, with that cation's neighbours drawn in. In 35 steps F fell by 5.87 eV, E0 ended at −1323.1281 eV, and the largest force ended at 0.033 eV/Å. Its electrons are even in number, and this run had no unpaired spins. The last 8 of those steps, a run of their own, and the second sampling of k took 19 min of wall time on 16 CPU cores.

Its atoms are O 1 to 54, Ti 55 to 72, Sr 73 to 82, Ag 83, Hg 84 to 89 and Pb 90. These are the relaxed atoms nearest to the defect, and any others that moved far.

| Atom | From the defect (Å) | Offset x, y, z (Å) | Moved (Å) |
|---|---|---|---|
| Ag83 (the defect's) | 0.00 | 0.00 0.00 0.00 | 0.03 |
| O22 | 2.10 | −1.07 1.75 −0.46 | 0.64 |
| O28 | 2.11 | −1.01 −1.05 −1.53 | 0.58 |
| O16 | 2.12 | 1.05 −1.78 0.46 | 0.53 |
| O46 | 2.12 | 1.02 1.10 1.50 | 0.46 |
| O47 | 2.90 | −0.20 −0.97 2.72 | 0.18 |
| O23 | 2.92 | 2.91 0.05 −0.19 | 0.29 |
| O3 | 2.93 | 1.47 2.37 −0.91 | 0.16 |
| O50 | 2.96 | −2.95 −0.07 0.23 | 0.28 |
| O51 | 3.01 | −1.60 −2.45 0.69 | 0.13 |
| O45 | 3.08 | −1.65 1.39 2.20 | 0.09 |
| O27 | 3.09 | 1.64 −1.23 −2.31 | 0.23 |
| O53 | 3.20 | 0.09 1.05 −3.02 | 0.51 |
| Ti57 | 3.33 | 2.73 1.80 0.60 | 0.07 |
| O2 | 4.58 | 2.39 −3.74 −1.13 | 0.32 |
| O44 | 4.64 | 0.13 −4.50 1.10 | 0.36 |
| O32 | 4.73 | −0.01 −2.87 −3.76 | 0.35 |
| O31 | 5.03 | 1.03 −0.59 −4.89 | 0.42 |
| O33 | 6.41 | −1.77 −5.05 −3.53 | 0.31 |
| O10 | 7.07 | −1.27 3.96 −5.72 | 0.32 |

VASP's levels round the last filled one were these, in eV.

```
 k-point     1 :       0.2300   -0.2720   -0.3330
  band No.  band energies     occupation
    345       2.7428      2.00000
    346       2.7905      2.00000
    347       2.8314      2.00000
    348       2.8983      2.00000
    349       2.9376      2.00000
    350       2.9895      2.00000
    351       3.8860      0.00000
    352       5.4600      0.00000
    353       5.5740      0.00000
    354       5.7396      0.00000
    355       5.7903      0.00000
    356       5.8715      0.00000
```

The mean potential at the atoms differs from the perfect cell's so that +0.143 eV is added to each, and the perfect cell's highest filled level, 3.142 eV, is taken away. The shares are from VASP's projections on the atoms.

| Band | Level (eV) | Filling | Atoms spanned | Largest shares |
|---|---|---|---|---|
| 350 | −0.01 | 1.00 | 31 | O23 8%, Pb90 7%, O50 6% |
| 351 | 0.89 | 0.00 | 5 | Ag83 39%, O16 11%, O46 11% |

VASP's potentials at the atoms were these, in eV.

```
       1 -74.1808       2 -74.0522       3 -74.0586       4 -74.4053       5 -74.2466
       6 -74.4595       7 -74.1231       8 -73.9557       9 -74.0409      10 -74.2475
      11 -74.1591      12 -74.2928      13 -73.9997      14 -73.9577      15 -73.9934
      16 -74.4571      17 -73.9064      18 -73.9054      19 -74.0259      20 -73.9539
      21 -73.9051      22 -74.5093      23 -74.0976      24 -74.0022      25 -74.3039
      26 -74.2656      27 -74.3735      28 -74.4748      29 -74.0982      30 -74.1238
      31 -74.1655      32 -74.1311      33 -74.4111      34 -74.1373      35 -74.0468
      36 -74.1000      37 -74.4383      38 -74.2102      39 -74.4569      40 -74.0213
      41 -73.9620      42 -73.9667      43 -74.0289      44 -73.9001      45 -73.9626
      46 -74.4313      47 -73.9327      48 -73.9213      49 -74.0655      50 -74.0679
      51 -74.0412      52 -74.1833      53 -74.3922      54 -74.3166      55 -58.3778
      56 -58.2489      57 -58.2537      58 -58.2182      59 -58.3589      60 -58.5175
      61 -58.4361      62 -58.4504      63 -58.2433      64 -58.4575      65 -58.2116
      66 -58.2582      67 -58.2193      68 -58.3184      69 -58.5119      70 -58.3383
      71 -58.4266      72 -58.3212      73 -39.4957      74 -39.3853      75 -39.5034
      76 -39.3630      77 -39.2233      78 -39.4092      79 -39.4856      80 -39.3694
      81 -39.3056      82 -39.2049      83 -80.5285      84 -43.5600      85 -43.4582
      86 -43.6930      87 -43.5154      88 -43.5836      89 -43.6231      90 -98.2954
```

The point-charge model gives +0.013 eV for the images. Beyond 4.32 Å the 63 far atoms' potentials differ from the model's by +0.129 V, with a scatter of 0.070 V. So E_corr = 0.013 − (+1)(0.129) = −0.116 eV.

E_defect − E_perfect = −1323.1281 − (−1357.6138) = 34.486 eV.

With the second sampling of k the same atoms gave this.

```
   1 F= -.13231185E+04 E0= -.13231185E+04  d E =-.728676E-11
```

There the difference is −1323.1185 − (−1357.5574) = 34.439 eV. The error bar is √(0.047² + 0.070² + 0.001²), which is rounded to 0.09 eV.

Against the pure elements, with E_F = 0, E_f = 34.486 + (−0.116) + (−55.900) − (−21.035) + (+1)(2.666) = 2.17 ± 0.09 eV. It becomes 2.17 + (−2.91) − (−0.35) = −0.38 eV when O-rich and 2.17 + (−2.16) − (0.00) = 0.01 eV when O-poor.

##### Charge +1, another start, with two parallel spins

VASP printed this energy after each step of the relaxation, in eV, and then these last iterations.

```
   1 F= -.13226363E+04 E0= -.13226349E+04  d E =-.268820E-02  mag=     2.0000
   1 F= -.13226661E+04 E0= -.13226661E+04  d E =-.132267E+04  mag=     2.0000
   2 F= -.13227180E+04 E0= -.13227180E+04  d E =-.132272E+04  mag=     2.0000
   3 F= -.13224661E+04 E0= -.13224661E+04  d E =-.132247E+04  mag=     2.0000
   4 F= -.13227642E+04 E0= -.13227642E+04  d E =-.132276E+04  mag=     2.0000
   5 F= -.13227759E+04 E0= -.13227759E+04  d E =-.132278E+04  mag=     2.0000
   6 F= -.13227895E+04 E0= -.13227895E+04  d E =-.132279E+04  mag=     2.0000
   7 F= -.13227909E+04 E0= -.13227909E+04  d E =-.132279E+04  mag=     2.0000
   8 F= -.13227937E+04 E0= -.13227937E+04  d E =-.132279E+04  mag=     2.0000
   9 F= -.13227941E+04 E0= -.13227941E+04  d E =-.132279E+04  mag=     2.0000
  10 F= -.13227954E+04 E0= -.13227954E+04  d E =-.132280E+04  mag=     2.0000
   1 F= -.13227958E+04 E0= -.13227958E+04  d E =-.336357E-19  mag=     2.0000

       N       E                     dE             d eps       ncg     rms          rms(c)
...
DAV:   5    -0.132279645197E+04    0.19757E-02   -0.19605E-02  1864   0.375E-01    0.294E-01
DAV:   6    -0.132279601024E+04    0.44173E-03   -0.14454E-02  1592   0.244E-01    0.174E-01
DAV:   7    -0.132279603879E+04   -0.28548E-04   -0.20064E-03  1432   0.132E-01    0.129E-01
DAV:   8    -0.132279583848E+04    0.20030E-03   -0.14598E-03  1336   0.104E-01    0.678E-02
DAV:   9    -0.132279592797E+04   -0.89489E-04   -0.18845E-03  1608   0.898E-02    0.860E-02
DAV:  10    -0.132279583869E+04    0.89279E-04   -0.35578E-04   872   0.565E-02
   1 F= -.13227958E+04 E0= -.13227958E+04  d E =-.336357E-19  mag=     2.0000

  free  energy   TOTEN  =     -1322.79583869 eV
  energy  without entropy=    -1322.79583869  energy(sigma->0) =    -1322.79583869
```

It has 2 holes more than the nominal charges would give. It started from the neutral state's atoms. In 12 steps F fell by 0.16 eV, E0 ended at −1322.7958 eV, and the largest force ended at 0.048 eV/Å. The cell's moment was held at 2.00 μB. The relaxation and the second sampling of k took 28 min of wall time on 16 CPU cores.

Its atoms are O 1 to 54, Ti 55 to 72, Sr 73 to 82, Ag 83, Hg 84 to 89 and Pb 90. These are the relaxed atoms nearest to the defect, and any others that moved far or hold much spin, with the moments that VASP found in their spheres.

| Atom | From the defect (Å) | Offset x, y, z (Å) | Moved (Å) | Moment (μB) |
|---|---|---|---|---|
| Ag83 (the defect's) | 0.00 | 0.00 0.00 0.00 | 0.02 | 0.42 |
| O16 | 2.27 | 1.14 −1.89 0.50 | 0.38 | 0.14 |
| O22 | 2.27 | −1.16 1.90 −0.46 | 0.49 | 0.11 |
| O46 | 2.27 | 1.08 1.19 1.60 | 0.32 | 0.13 |
| O28 | 2.28 | −1.07 −1.16 −1.64 | 0.41 | 0.11 |
| O47 | 2.87 | −0.19 −0.92 2.71 | 0.15 | 0.00 |
| O3 | 2.88 | 1.45 2.33 −0.88 | 0.14 | 0.00 |
| O51 | 2.94 | −1.60 −2.37 0.68 | 0.10 | 0.01 |
| O27 | 2.99 | 1.66 −1.10 −2.23 | 0.10 | 0.00 |
| O50 | 3.05 | −3.04 −0.02 0.12 | 0.32 | 0.12 |
| O45 | 3.07 | −1.67 1.39 2.17 | 0.09 | 0.01 |
| O23 | 3.07 | 3.07 0.02 −0.04 | 0.32 | 0.19 |
| O53 | 3.18 | 0.03 1.04 −3.00 | 0.46 | 0.00 |
| Ti61 | 3.28 | −0.08 2.66 −1.91 | 0.05 | 0.00 |
| O31 | 5.00 | 1.03 −0.53 −4.87 | 0.37 | 0.00 |
| Pb90 | 5.49 | −5.49 −0.02 0.10 | 0.12 | 0.17 |

VASP's levels round the last filled one were these, in eV.

```
 spin component 1
 k-point     1 :       0.2300   -0.2720   -0.3330
  band No.  band energies     occupation
    346       2.7725      1.00000
    347       2.8122      1.00000
    348       2.8960      1.00000
    349       2.9014      1.00000
    350       3.0490      1.00000
    351       3.1439      1.00000
    352       5.4629      0.00000
    353       5.5655      0.00000
    354       5.7381      0.00000
    355       5.7688      0.00000
    356       5.8445      0.00000
    357       5.8837      0.00000
 spin component 2
 k-point     1 :       0.2300   -0.2720   -0.3330
  band No.  band energies     occupation
    344       2.7580      1.00000
    345       2.7808      1.00000
    346       2.8146      1.00000
    347       2.8893      1.00000
    348       2.9294      1.00000
    349       2.9425      1.00000
    350       3.4625      0.00000
    351       3.9579      0.00000
    352       5.4702      0.00000
    353       5.5689      0.00000
    354       5.7413      0.00000
    355       5.7722      0.00000
```

The mean potential at the atoms differs from the perfect cell's so that +0.153 eV is added to each, and the perfect cell's highest filled level, 3.142 eV, is taken away. The shares are from VASP's projections on the atoms.

| Spin | Band | Level (eV) | Filling | Atoms spanned | Largest shares |
|---|---|---|---|---|---|
| up | 351 | 0.16 | 1.00 | 6.2 | Ag83 34%, O16 11%, O46 11% |
| up | 352 | 2.47 | 0.00 | 25 | Hg89 11%, Hg84 9%, Hg87 7% |
| down | 349 | −0.05 | 1.00 | 36.4 | O26 6%, O54 6%, O52 6% |
| down | 350 | 0.47 | 0.00 | 9.9 | Pb90 22%, O23 16%, O50 11% |
| down | 351 | 0.97 | 0.00 | 4.1 | Ag83 46%, O16 10%, O46 9% |

VASP's potentials at the atoms were these, in eV.

```
       1 -74.1500       2 -74.1230       3 -74.1066       4 -74.3387       5 -74.2655
       6 -74.4085       7 -74.0655       8 -74.0053       9 -74.0530      10 -74.2558
      11 -74.1660      12 -74.2983      13 -73.9849      14 -73.9588      15 -74.0050
      16 -74.2566      17 -74.0269      18 -73.9228      19 -74.0145      20 -74.1194
      21 -73.9051      22 -74.3391      23 -74.4001      24 -73.9839      25 -74.2832
      26 -74.3569      27 -74.3688      28 -74.2920      29 -74.1093      30 -74.0975
      31 -74.0925      32 -74.1901      33 -74.3997      34 -74.1232      35 -74.0714
      36 -74.0830      37 -74.3789      38 -74.1836      39 -74.4127      40 -73.9567
      41 -74.0334      42 -73.9669      43 -73.9922      44 -73.9715      45 -73.9669
      46 -74.2445      47 -73.9830      48 -73.9278      49 -74.0304      50 -74.2737
      51 -74.0336      52 -74.2150      53 -74.4137      54 -74.3163      55 -58.3712
      56 -58.1982      57 -58.2834      58 -58.1974      59 -58.3879      60 -58.5118
      61 -58.4627      62 -58.4668      63 -58.2533      64 -58.4688      65 -58.2533
      66 -58.2759      67 -58.2592      68 -58.3465      69 -58.5426      70 -58.2940
      71 -58.4624      72 -58.3282      73 -39.5070      74 -39.4065      75 -39.5262
      76 -39.4356      77 -39.2263      78 -39.3895      79 -39.5003      80 -39.3833
      81 -39.3451      82 -39.2839      83 -79.3558      84 -43.5483      85 -43.4870
      86 -43.7026      87 -43.4984      88 -43.6173      89 -43.6345      90 -98.6772
```

The point-charge model gives +0.013 eV for the images. Beyond 4.32 Å the 63 far atoms' potentials differ from the model's by +0.138 V, with a scatter of 0.077 V. So E_corr = 0.013 − (+1)(0.138) = −0.126 eV.

E_defect − E_perfect = −1322.7958 − (−1357.6138) = 34.818 eV.

With the second sampling of k the same atoms gave this.

```
   1 F= -.13227783E+04 E0= -.13227783E+04  d E =-.255376E-31  mag=     2.0000
```

There the difference is −1322.7783 − (−1357.5574) = 34.779 eV. The error bar is √(0.039² + 0.077² + 0.001²), which is rounded to 0.09 eV.

Against the pure elements, with E_F = 0, E_f = 34.818 + (−0.126) + (−55.900) − (−21.035) + (+1)(2.666) = 2.49 ± 0.09 eV. It becomes 2.49 + (−2.91) − (−0.35) = −0.06 eV when O-rich and 2.49 + (−2.16) − (0.00) = 0.33 eV when O-poor. The first start shown for this charge has a formation energy lower by 0.323 eV, and that one counts.

##### Charge 0

VASP printed this energy after each step of the relaxation, in eV, and then these last iterations.

```
   1 F= -.13189733E+04 E0= -.13189733E+04  d E =-.931617E-10  mag=     1.0007
   1 F= -.13190183E+04 E0= -.13190183E+04  d E =-.131902E+04  mag=     0.9997
   2 F= -.13193257E+04 E0= -.13193257E+04  d E =-.131933E+04  mag=     1.0008
   3 F= -.13193692E+04 E0= -.13193692E+04  d E =-.131937E+04  mag=     0.9994
   4 F= -.13194206E+04 E0= -.13194206E+04  d E =-.131942E+04  mag=     1.0000
   5 F= -.13194511E+04 E0= -.13194511E+04  d E =-.131945E+04  mag=     1.0001
   6 F= -.13194879E+04 E0= -.13194879E+04  d E =-.131949E+04  mag=     1.0007
   7 F= -.13195025E+04 E0= -.13195025E+04  d E =-.131950E+04  mag=     1.0005
   8 F= -.13195608E+04 E0= -.13195608E+04  d E =-.131956E+04  mag=     0.9999
   9 F= -.13195816E+04 E0= -.13195816E+04  d E =-.131958E+04  mag=     0.9999
  10 F= -.13195932E+04 E0= -.13195932E+04  d E =-.131959E+04  mag=     0.9999
  11 F= -.13195983E+04 E0= -.13195983E+04  d E =-.131960E+04  mag=     1.0001
  12 F= -.13196026E+04 E0= -.13196026E+04  d E =-.131960E+04  mag=     1.0000
  13 F= -.13196051E+04 E0= -.13196051E+04  d E =-.131961E+04  mag=     1.0001
  14 F= -.13196074E+04 E0= -.13196074E+04  d E =-.131961E+04  mag=     1.0000
  15 F= -.13196100E+04 E0= -.13196100E+04  d E =-.131961E+04  mag=     1.0000
  16 F= -.13196126E+04 E0= -.13196126E+04  d E =-.131961E+04  mag=     1.0000
  17 F= -.13196155E+04 E0= -.13196155E+04  d E =-.131962E+04  mag=     1.0000
  18 F= -.13196188E+04 E0= -.13196188E+04  d E =-.131962E+04  mag=     1.0000
  19 F= -.13196221E+04 E0= -.13196221E+04  d E =-.131962E+04  mag=     1.0000
  20 F= -.13196254E+04 E0= -.13196254E+04  d E =-.131963E+04  mag=     0.9999
  21 F= -.13196284E+04 E0= -.13196284E+04  d E =-.131963E+04  mag=     1.0000
  22 F= -.13196308E+04 E0= -.13196308E+04  d E =-.131963E+04  mag=     1.0000
   1 F= -.13196329E+04 E0= -.13196329E+04  d E =-.239569E-24  mag=     1.0000

       N       E                     dE             d eps       ncg     rms          rms(c)
...
DAV:   6    -0.131963515258E+04   -0.15078E-02   -0.88383E-02  1816   0.597E-01    0.437E-01
DAV:   7    -0.131963302484E+04    0.21277E-02   -0.14375E-02  1728   0.346E-01    0.259E-01
DAV:   8    -0.131963289772E+04    0.12712E-03   -0.10836E-02  1760   0.223E-01    0.122E-01
DAV:   9    -0.131963316342E+04   -0.26570E-03   -0.29814E-03  1688   0.124E-01    0.141E-01
DAV:  10    -0.131963295810E+04    0.20531E-03   -0.44530E-04   872   0.641E-02    0.108E-01
DAV:  11    -0.131963285927E+04    0.98836E-04   -0.12379E-03  1424   0.714E-02
   1 F= -.13196329E+04 E0= -.13196329E+04  d E =-.239569E-24  mag=     1.0000

  free  energy   TOTEN  =     -1319.63285927 eV
  energy  without entropy=    -1319.63285927  energy(sigma->0) =    -1319.63285927
```

It has 1 hole more than the nominal charges would give. It started from PET-MAD's structure, with the bonds round one or two ions bent to hold the extra charge, slightly shaken. In 24 steps F fell by 0.66 eV, E0 ended at −1319.6329 eV, and the largest force ended at 0.039 eV/Å. The cell's moment is 1.00 μB. The relaxation and the second sampling of k took 57 min of wall time on 16 CPU cores.

Its atoms are O 1 to 54, Ti 55 to 72, Sr 73 to 82, Ag 83, Hg 84 to 89 and Pb 90. These are the relaxed atoms nearest to the defect, and any others that moved far or hold much spin, with the moments that VASP found in their spheres.

| Atom | From the defect (Å) | Offset x, y, z (Å) | Moved (Å) | Moment (μB) |
|---|---|---|---|---|
| Ag83 (the defect's) | 0.00 | 0.00 0.00 0.00 | 0.03 | 0.41 |
| O22 | 2.27 | −1.13 1.92 −0.47 | 0.47 | 0.11 |
| O46 | 2.29 | 1.07 1.21 1.61 | 0.29 | 0.12 |
| O28 | 2.29 | −1.05 −1.18 −1.65 | 0.39 | 0.11 |
| O16 | 2.29 | 1.13 −1.92 0.51 | 0.36 | 0.12 |
| O47 | 2.87 | −0.19 −0.93 2.71 | 0.17 | 0.00 |
| O23 | 2.91 | 2.90 0.04 −0.10 | 0.20 | 0.00 |
| O50 | 2.91 | −2.91 −0.04 0.17 | 0.23 | 0.00 |
| O3 | 2.92 | 1.45 2.37 −0.89 | 0.13 | 0.00 |
| O51 | 2.96 | −1.57 −2.42 0.68 | 0.10 | 0.00 |
| O27 | 3.02 | 1.66 −1.13 −2.27 | 0.13 | 0.00 |
| O45 | 3.07 | −1.64 1.39 2.19 | 0.09 | 0.00 |
| O53 | 3.17 | 0.04 1.04 −3.00 | 0.46 | 0.00 |
| Ti61 | 3.30 | −0.09 2.69 −1.91 | 0.05 | 0.00 |
| O31 | 5.02 | 1.01 −0.51 −4.89 | 0.35 | 0.00 |

VASP's levels round the last filled one were these, in eV.

```
 spin component 1
 k-point     1 :       0.2300   -0.2720   -0.3330
  band No.  band energies     occupation
    346       2.8093      1.00000
    347       2.8583      1.00000
    348       2.9122      1.00000
    349       2.9341      1.00000
    350       2.9802      1.00000
    351       3.1340      1.00000
    352       5.4710      0.00000
    353       5.5614      0.00000
    354       5.7376      0.00000
    355       5.7874      0.00000
    356       5.8481      0.00000
    357       5.8945      0.00000
 spin component 2
 k-point     1 :       0.2300   -0.2720   -0.3330
  band No.  band energies     occupation
    345       2.7876      1.00000
    346       2.8306      1.00000
    347       2.8972      1.00000
    348       2.9184      1.00000
    349       2.9471      1.00000
    350       3.0104      1.00000
    351       3.9125      0.00000
    352       5.4752      0.00000
    353       5.5639      0.00000
    354       5.7412      0.00000
    355       5.7889      0.00000
    356       5.8491      0.00000
```

The mean potential at the atoms differs from the perfect cell's so that +0.126 eV is added to each, and the perfect cell's highest filled level, 3.142 eV, is taken away. The shares are from VASP's projections on the atoms.

| Spin | Band | Level (eV) | Filling | Atoms spanned | Largest shares |
|---|---|---|---|---|---|
| up | 351 | 0.12 | 1.00 | 6.6 | Ag83 33%, O46 11%, O16 10% |
| up | 352 | 2.46 | 0.00 | 27.7 | Hg89 10%, Hg84 7%, Hg87 7% |
| down | 350 | −0.01 | 1.00 | 31.1 | O23 7%, O50 7%, Ag83 6% |
| down | 351 | 0.90 | 0.00 | 4.1 | Ag83 46%, O16 9%, O46 9% |

E_defect − E_perfect = −1319.6329 − (−1357.6138) = 37.981 eV.

With the second sampling of k the same atoms gave this.

```
   1 F= -.13196014E+04 E0= -.13196014E+04  d E =-.217462E-13  mag=     1.0000
```

There the difference is −1319.6014 − (−1357.5574) = 37.956 eV. The error bar is √(0.025² + 0.001²), which is rounded to 0.03 eV.

Against the pure elements, with E_F = 0, E_f = 37.981 + (−55.900) − (−21.035) = 3.12 ± 0.03 eV. It becomes 3.12 + (−2.91) − (−0.35) = 0.56 eV when O-rich and 3.12 + (−2.16) − (0.00) = 0.95 eV when O-poor.

##### Charge −1

VASP printed this energy after each step of the relaxation, in eV, and then these last iterations.

```
   1 F= -.13156307E+04 E0= -.13156307E+04  d E =-.153824E-23
   1 F= -.13152871E+04 E0= -.13152871E+04  d E =-.131529E+04
   2 F= -.13160328E+04 E0= -.13160328E+04  d E =-.131603E+04
   3 F= -.13160551E+04 E0= -.13160551E+04  d E =-.131606E+04
   4 F= -.13160738E+04 E0= -.13160738E+04  d E =-.131607E+04
   5 F= -.13160778E+04 E0= -.13160778E+04  d E =-.131608E+04
   6 F= -.13160818E+04 E0= -.13160818E+04  d E =-.131608E+04
   7 F= -.13160832E+04 E0= -.13160832E+04  d E =-.131608E+04
   8 F= -.13160849E+04 E0= -.13160849E+04  d E =-.131608E+04
   9 F= -.13160848E+04 E0= -.13160848E+04  d E =-.131608E+04
  10 F= -.13160859E+04 E0= -.13160859E+04  d E =-.131609E+04
   1 F= -.13160855E+04 E0= -.13160855E+04  d E =-.754818E-35

       N       E                     dE             d eps       ncg     rms          rms(c)
...
DAV:   3    -0.131609432856E+04    0.30964E-01   -0.66966E-02   912   0.901E-01    0.632E-01
DAV:   4    -0.131608744019E+04    0.68884E-02   -0.13241E-01   920   0.970E-01    0.453E-01
DAV:   5    -0.131608716108E+04    0.27911E-03   -0.30139E-02   816   0.442E-01    0.426E-01
DAV:   6    -0.131608557811E+04    0.15830E-02   -0.28033E-02   920   0.332E-01    0.150E-01
DAV:   7    -0.131608560932E+04   -0.31208E-04   -0.32714E-03   796   0.157E-01    0.900E-02
DAV:   8    -0.131608548854E+04    0.12078E-03   -0.26544E-04   424   0.910E-02
   1 F= -.13160855E+04 E0= -.13160855E+04  d E =-.754818E-35

  free  energy   TOTEN  =     -1316.08548854 eV
  energy  without entropy=    -1316.08548854  energy(sigma->0) =    -1316.08548854
```

At this charge every ion could keep its nominal one. It started from the perfect crystal's positions, slightly shaken. In 12 steps F fell by 0.45 eV, E0 ended at −1316.0855 eV, and the largest force ended at 0.027 eV/Å. Its electrons are even in number, and this run had no unpaired spins. The relaxation and the second sampling of k took 23 min of wall time on 16 CPU cores.

Its atoms are O 1 to 54, Ti 55 to 72, Sr 73 to 82, Ag 83, Hg 84 to 89 and Pb 90. These are the relaxed atoms nearest to the defect, and any others that moved far.

| Atom | From the defect (Å) | Offset x, y, z (Å) | Moved (Å) |
|---|---|---|---|
| Ag83 (the defect's) | 0.00 | 0.00 0.00 0.00 | 0.00 |
| O46 | 2.52 | 1.16 1.36 1.78 | 0.07 |
| O28 | 2.58 | −1.12 −1.48 −1.79 | 0.05 |
| O16 | 2.64 | 1.29 −2.22 0.63 | 0.03 |
| O22 | 2.69 | −1.30 2.32 −0.43 | 0.03 |
| O53 | 2.76 | −0.08 0.92 −2.61 | 0.06 |
| O50 | 2.79 | −2.79 −0.01 0.10 | 0.07 |
| O47 | 2.83 | −0.12 −0.91 2.68 | 0.08 |
| O23 | 2.83 | 2.83 0.01 0.04 | 0.06 |
| O3 | 2.90 | 1.40 2.42 −0.76 | 0.05 |
| O51 | 2.91 | −1.51 −2.39 0.69 | 0.03 |
| O27 | 2.97 | 1.68 −1.06 −2.22 | 0.07 |
| O45 | 3.04 | −1.61 1.39 2.17 | 0.04 |
| Ti61 | 3.25 | −0.09 2.65 −1.89 | 0.05 |

VASP's levels round the last filled one were these, in eV.

```
 k-point     1 :       0.2300   -0.2720   -0.3330
  band No.  band energies     occupation
    346       2.8760      2.00000
    347       2.9305      2.00000
    348       2.9620      2.00000
    349       2.9795      2.00000
    350       3.0588      2.00000
    351       3.2683      2.00000
    352       5.5297      0.00000
    353       5.6189      0.00000
    354       5.7326      0.00000
    355       5.8206      0.00000
    356       5.8743      0.00000
    357       5.9046      0.00000
```

The mean potential at the atoms differs from the perfect cell's so that +0.118 eV is added to each, and the perfect cell's highest filled level, 3.142 eV, is taken away. The shares are from VASP's projections on the atoms.

| Band | Level (eV) | Filling | Atoms spanned | Largest shares |
|---|---|---|---|---|
| 351 | 0.24 | 1.00 | 3.6 | Ag83 50%, O46 12%, O28 8% |
| 352 | 2.51 | 0.00 | 28.5 | Ti69 6%, Ti70 6%, Ti60 6% |

VASP's potentials at the atoms were these, in eV.

```
       1 -74.0947       2 -73.9863       3 -74.1364       4 -74.2305       5 -74.2566
       6 -74.3558       7 -74.0419       8 -74.0295       9 -74.0218      10 -74.3170
      11 -74.1199      12 -74.3504      13 -73.9377      14 -73.8926      15 -73.9323
      16 -74.0626      17 -73.8568      18 -73.8549      19 -73.9521      20 -73.8961
      21 -73.8948      22 -74.1078      23 -74.0628      24 -73.9447      25 -74.2246
      26 -74.1842      27 -74.3818      28 -74.2155      29 -73.9922      30 -74.0654
      31 -74.2322      32 -74.2354      33 -74.3649      34 -74.0390      35 -74.0322
      36 -74.0225      37 -74.2982      38 -74.1044      39 -74.3317      40 -73.9057
      41 -73.9409      42 -73.9307      43 -73.9230      44 -73.8188      45 -74.0037
      46 -74.0520      47 -73.9337      48 -73.9097      49 -73.9863      50 -74.0689
      51 -74.0506      52 -74.2218      53 -74.2514      54 -74.3330      55 -58.3260
      56 -58.1463      57 -58.2059      58 -58.1626      59 -58.3506      60 -58.4570
      61 -58.3252      62 -58.4404      63 -58.2741      64 -58.3108      65 -58.1655
      66 -58.1738      67 -58.1987      68 -58.3335      69 -58.5061      70 -58.3362
      71 -58.4385      72 -58.2599      73 -39.4625      74 -39.5968      75 -39.5376
      76 -39.5805      77 -39.4043      78 -39.4207      79 -39.6036      80 -39.5230
      81 -39.5229      82 -39.4798      83 -77.5510      84 -43.5278      85 -43.7226
      86 -43.7097      87 -43.5356      88 -43.7401      89 -43.7055      90 -98.4273
```

The point-charge model gives +0.013 eV for the images. Beyond 4.32 Å the 63 far atoms' potentials differ from the model's by +0.095 V, with a scatter of 0.022 V. So E_corr = 0.013 − (−1)(0.095) = +0.108 eV.

E_defect − E_perfect = −1316.0855 − (−1357.6138) = 41.528 eV.

With the second sampling of k the same atoms gave this.

```
   1 F= -.13160117E+04 E0= -.13160117E+04  d E =-.451021E-17
```

There the difference is −1316.0117 − (−1357.5574) = 41.546 eV. The error bar is √(0.017² + 0.022² + 0.001²), which is rounded to 0.03 eV.

Against the pure elements, with E_F = 0, E_f = 41.528 + (0.108) + (−55.900) − (−21.035) + (−1)(2.666) = 4.11 ± 0.03 eV. It becomes 4.11 + (−2.91) − (−0.35) = 1.55 eV when O-rich and 4.11 + (−2.16) − (0.00) = 1.94 eV when O-poor.

##### Its transition levels

Its lowest states cross where E_F = (3.12 − (2.17))/1 = 0.95 eV, from +1 to 0 and E_F = (4.11 − (3.12))/1 = 0.99 eV, from 0 to −1.

#### The H interstitial, from void 1

##### Charge +1

VASP printed this energy after each step of the relaxation, in eV, and then these last iterations.

```
   1 F= -.13654788E+04 E0= -.13654788E+04  d E =-.952296E-36
   1 F= -.13656563E+04 E0= -.13656563E+04  d E =-.136566E+04
   2 F= -.13658738E+04 E0= -.13658738E+04  d E =-.136587E+04
   3 F= -.13659038E+04 E0= -.13659038E+04  d E =-.136590E+04
   4 F= -.13659275E+04 E0= -.13659275E+04  d E =-.136593E+04
   5 F= -.13659314E+04 E0= -.13659314E+04  d E =-.136593E+04
   6 F= -.13659363E+04 E0= -.13659363E+04  d E =-.136594E+04
   7 F= -.13659378E+04 E0= -.13659378E+04  d E =-.136594E+04
   8 F= -.13659394E+04 E0= -.13659394E+04  d E =-.136594E+04
   9 F= -.13659396E+04 E0= -.13659396E+04  d E =-.136594E+04
  10 F= -.13659404E+04 E0= -.13659404E+04  d E =-.136594E+04
   1 F= -.13659408E+04 E0= -.13659408E+04  d E =-.364308E-11

       N       E                     dE             d eps       ncg     rms          rms(c)
...
DAV:   3    -0.136594491578E+04    0.21167E-01   -0.52011E-02   880   0.800E-01    0.482E-01
DAV:   4    -0.136594227327E+04    0.26425E-02   -0.69750E-02   928   0.632E-01    0.362E-01
DAV:   5    -0.136594142136E+04    0.85191E-03   -0.12585E-02   944   0.296E-01    0.270E-01
DAV:   6    -0.136594082060E+04    0.60076E-03   -0.98190E-03   808   0.199E-01    0.110E-01
DAV:   7    -0.136594095334E+04   -0.13275E-03   -0.18866E-03   736   0.106E-01    0.890E-02
DAV:   8    -0.136594083978E+04    0.11357E-03   -0.17511E-04   400   0.664E-02
   1 F= -.13659408E+04 E0= -.13659408E+04  d E =-.364308E-11

  free  energy   TOTEN  =     -1365.94083978 eV
  energy  without entropy=    -1365.94083978  energy(sigma->0) =    -1365.94083978
```

At this charge every ion could keep its nominal one. It started from PET-MAD's structure, slightly shaken. In 12 steps F fell by 0.46 eV, E0 ended at −1365.9408 eV, and the largest force ended at 0.042 eV/Å. Its electrons are even in number, and this run had no unpaired spins. The relaxation and the second sampling of k took 18 min of wall time on 16 CPU cores.

Its atoms are H 1, O 2 to 55, Ti 56 to 73, Sr 74 to 83, Hg 84 to 89 and Pb 90 to 91. These are the relaxed atoms nearest to the defect, and any others that moved far.

| Atom | From the defect (Å) | Offset x, y, z (Å) | Moved (Å) |
|---|---|---|---|
| H1 (the defect's) | 0.00 | 0.00 0.00 0.00 |  |
| O12 | 0.98 | 0.74 0.33 −0.55 | 0.06 |
| O32 | 1.82 | −0.95 −1.54 −0.18 | 0.06 |
| Ti56 | 2.22 | 0.83 −1.60 −1.29 | 0.18 |
| Hg89 | 2.25 | −2.16 0.32 −0.56 | 0.22 |
| Hg85 | 2.43 | 0.87 −0.52 2.21 | 0.16 |
| Ti63 | 2.45 | 0.85 2.29 0.18 | 0.16 |
| O7 | 2.50 | −0.80 2.02 1.24 | 0.03 |
| O53 | 2.84 | 1.77 1.44 1.69 | 0.03 |
| O54 | 2.90 | −1.97 −0.49 2.08 | 0.01 |
| O43 | 2.97 | −0.38 −1.09 −2.73 | 0.01 |
| O13 | 2.97 | 1.94 −2.24 0.24 | 0.05 |
| O10 | 3.07 | −0.26 2.76 −1.33 | 0.02 |
| Ti70 | 3.30 | −1.91 −2.30 1.38 | 0.03 |

VASP's levels round the last filled one were these, in eV.

```
 k-point     1 :       0.2300   -0.2720   -0.3330
  band No.  band energies     occupation
    347       2.9208      2.00000
    348       2.9269      2.00000
    349       2.9525      2.00000
    350       3.0257      2.00000
    351       3.0584      2.00000
    352       3.1447      2.00000
    353       5.6107      0.00000
    354       5.7280      0.00000
    355       5.8656      0.00000
    356       5.9529      0.00000
    357       5.9876      0.00000
    358       6.0271      0.00000
```

The mean potential at the atoms differs from the perfect cell's so that 0.000 eV is added to each, and the perfect cell's highest filled level, 3.142 eV, is taken away. The shares are from VASP's projections on the atoms.

| Band | Level (eV) | Filling | Atoms spanned | Largest shares |
|---|---|---|---|---|
| 352 | 0.00 | 1.00 | 30.4 | O44 6%, Pb90 6%, O20 5% |
| 353 | 2.47 | 0.00 | 26.4 | Ti71 7%, Ti70 7%, Ti61 7% |

VASP's potentials at the atoms were these, in eV.

```
       1 -37.8847       2 -73.9704       3 -73.9271       4 -73.9322       5 -74.1579
       6 -74.3765       7 -74.2138       8 -74.0810       9 -74.1972      10 -73.9060
      11 -74.2014      12 -74.9295      13 -74.2073      14 -73.8038      15 -73.9425
      16 -73.8327      17 -73.8493      18 -73.7688      19 -73.8291      20 -73.8774
      21 -73.7747      22 -73.7547      23 -73.8812      24 -73.9004      25 -73.8420
      26 -74.0950      27 -74.1596      28 -74.2104      29 -73.9937      30 -73.9685
      31 -73.9599      32 -74.1623      33 -74.1440      34 -74.2874      35 -73.9273
      36 -73.9080      37 -73.9071      38 -74.2222      39 -74.0015      40 -74.2124
      41 -73.8278      42 -73.8104      43 -73.8260      44 -73.8217      45 -73.7874
      46 -73.7765      47 -73.8360      48 -73.8247      49 -73.8037      50 -73.8795
      51 -73.9188      52 -73.8131      53 -74.0686      54 -74.0767      55 -74.1830
      56 -58.1674      57 -58.0125      58 -58.0211      59 -58.0432      60 -58.1620
      61 -58.3237      62 -58.1908      63 -58.2863      64 -58.1797      65 -58.2352
      66 -58.0398      67 -58.0095      68 -58.0400      69 -58.1816      70 -58.3530
      71 -58.2248      72 -58.3218      73 -58.1607      74 -39.2392      75 -39.3663
      76 -39.3382      77 -39.3277      78 -39.2007      79 -39.3027      80 -39.3663
      81 -39.3785      82 -39.3304      83 -39.2204      84 -43.3523      85 -43.6124
      86 -43.5284      87 -43.3843      88 -43.5008      89 -43.6817      90 -98.2220
      91 -98.2260
```

The point-charge model gives +0.013 eV for the images. Beyond 4.32 Å the 59 far atoms' potentials differ from the model's by −0.019 V, with a scatter of 0.030 V. So E_corr = 0.013 − (+1)(−0.019) = +0.032 eV.

E_defect − E_perfect = −1365.9408 − (−1357.6138) = −8.327 eV.

With the second sampling of k the same atoms gave this.

```
   1 F= -.13659019E+04 E0= -.13659019E+04  d E =-.203904E-13
```

There the difference is −1365.9019 − (−1357.5574) = −8.344 eV. The error bar is √(0.017² + 0.030² + 0.001²), which is rounded to 0.04 eV.

Against the pure elements, with E_F = 0, E_f = −8.327 + (0.032) − (−3.410) + (+1)(2.666) = −2.22 ± 0.04 eV. It becomes −2.22 − (−1.57) = −0.65 eV when O-rich and −2.22 − (−1.20) = −1.02 eV when O-poor.

##### Charge 0

VASP printed this energy after each step of the relaxation, in eV, and then these last iterations.

```
   1 F= -.13597793E+04 E0= -.13597793E+04  d E =-.314052E-04  mag=     1.0008
   1 F= -.13600810E+04 E0= -.13600810E+04  d E =-.136008E+04  mag=     0.9989
   2 F= -.13603454E+04 E0= -.13603454E+04  d E =-.136035E+04  mag=     1.0014
   3 F= -.13604003E+04 E0= -.13604003E+04  d E =-.136040E+04  mag=     1.0010
   4 F= -.13604372E+04 E0= -.13604372E+04  d E =-.136044E+04  mag=     1.0003
   5 F= -.13604597E+04 E0= -.13604597E+04  d E =-.136046E+04  mag=     0.9998
   6 F= -.13605142E+04 E0= -.13605142E+04  d E =-.136051E+04  mag=     1.0010
   7 F= -.13605239E+04 E0= -.13605239E+04  d E =-.136052E+04  mag=     0.9984
   8 F= -.13606138E+04 E0= -.13606138E+04  d E =-.136061E+04  mag=     0.9998
   9 F= -.13606488E+04 E0= -.13606488E+04  d E =-.136065E+04  mag=     1.0005
  10 F= -.13606543E+04 E0= -.13606543E+04  d E =-.136065E+04  mag=     0.9991
  11 F= -.13606896E+04 E0= -.13606896E+04  d E =-.136069E+04  mag=     0.9996
  12 F= -.13606949E+04 E0= -.13606949E+04  d E =-.136069E+04  mag=     0.9999
  13 F= -.13607001E+04 E0= -.13607001E+04  d E =-.136070E+04  mag=     1.0000
  14 F= -.13607030E+04 E0= -.13607030E+04  d E =-.136070E+04  mag=     1.0001
  15 F= -.13607054E+04 E0= -.13607054E+04  d E =-.136071E+04  mag=     1.0001
  16 F= -.13607064E+04 E0= -.13607064E+04  d E =-.136071E+04  mag=     1.0001
  17 F= -.13607075E+04 E0= -.13607075E+04  d E =-.136071E+04  mag=     0.9999
  18 F= -.13607081E+04 E0= -.13607081E+04  d E =-.136071E+04  mag=     1.0000
   1 F= -.13607086E+04 E0= -.13607086E+04  d E =-.679601E-48  mag=     1.0000

       N       E                     dE             d eps       ncg     rms          rms(c)
...
DAV:   4    -0.136070935017E+04   -0.67215E-03   -0.40410E-02  1760   0.436E-01    0.283E-01
DAV:   5    -0.136070862401E+04    0.72615E-03   -0.56055E-03  1992   0.204E-01    0.176E-01
DAV:   6    -0.136070888744E+04   -0.26342E-03   -0.82434E-03  1416   0.180E-01    0.143E-01
DAV:   7    -0.136070865445E+04    0.23299E-03   -0.12518E-03  1304   0.110E-01    0.928E-02
DAV:   8    -0.136070860987E+04    0.44576E-04   -0.20157E-03  1520   0.980E-02    0.460E-02
DAV:   9    -0.136070862245E+04   -0.12581E-04   -0.29626E-04   832   0.464E-02
   1 F= -.13607086E+04 E0= -.13607086E+04  d E =-.679601E-48  mag=     1.0000

  free  energy   TOTEN  =     -1360.70862245 eV
  energy  without entropy=    -1360.70862245  energy(sigma->0) =    -1360.70862245
```

It has 1 electron more than the nominal charges would give. It started from PET-MAD's structure, with the bonds round one or two ions bent to hold the extra charge, slightly shaken. In 20 steps F fell by 0.93 eV, E0 ended at −1360.7086 eV, and the largest force ended at 0.036 eV/Å. The cell's moment is 1.00 μB. The relaxation and the second sampling of k took 52 min of wall time on 16 CPU cores.

Its atoms are H 1, O 2 to 55, Ti 56 to 73, Sr 74 to 83, Hg 84 to 89 and Pb 90 to 91. These are the relaxed atoms nearest to the defect, and any others that moved far or hold much spin, with the moments that VASP found in their spheres.

| Atom | From the defect (Å) | Offset x, y, z (Å) | Moved (Å) | Moment (μB) |
|---|---|---|---|---|
| H1 (the defect's) | 0.00 | 0.00 0.00 0.00 |  | 0.01 |
| O12 | 0.99 | 0.96 0.11 −0.24 | 0.12 | 0.04 |
| Hg89 | 2.03 | −2.01 0.18 −0.22 | 0.34 | 0.38 |
| O32 | 2.21 | −0.43 −2.16 0.15 | 0.46 | 0.03 |
| Ti56 | 2.34 | 1.12 −1.82 −0.96 | 0.19 | 0.01 |
| Ti63 | 2.43 | 1.13 2.10 0.47 | 0.16 | 0.01 |
| O7 | 2.53 | −0.52 1.92 1.56 | 0.08 | 0.02 |
| O43 | 2.73 | −0.12 −1.26 −2.41 | 0.03 | 0.00 |
| Hg85 | 2.74 | 1.12 −0.71 2.40 | 0.06 | 0.00 |
| O10 | 2.76 | −0.02 2.56 −1.03 | 0.06 | 0.00 |
| O54 | 2.88 | −1.59 −0.68 2.31 | 0.11 | 0.04 |
| O53 | 3.09 | 2.04 1.25 1.95 | 0.02 | 0.00 |
| Sr81 | 3.19 | 1.15 1.01 −2.80 | 0.06 | 0.00 |
| Ti70 | 3.38 | −1.61 −2.48 1.63 | 0.06 | 0.00 |
| O11 | 3.92 | −2.90 2.50 −0.81 | 0.47 | 0.04 |
| O9 | 4.07 | 1.15 −3.48 −1.76 | 0.34 | 0.00 |

VASP's levels round the last filled one were these, in eV.

```
 spin component 1
 k-point     1 :       0.2300   -0.2720   -0.3330
  band No.  band energies     occupation
    348       2.9549      1.00000
    349       2.9692      1.00000
    350       3.0047      1.00000
    351       3.0381      1.00000
    352       3.1717      1.00000
    353       4.7151      1.00000
    354       5.6420      0.00000
    355       5.8064      0.00000
    356       5.8803      0.00000
    357       5.9592      0.00000
    358       6.0019      0.00000
    359       6.0555      0.00000
 spin component 2
 k-point     1 :       0.2300   -0.2720   -0.3330
  band No.  band energies     occupation
    347       2.9361      1.00000
    348       2.9712      1.00000
    349       2.9875      1.00000
    350       3.0279      1.00000
    351       3.0500      1.00000
    352       3.1766      1.00000
    353       5.2301      0.00000
    354       5.6591      0.00000
    355       5.8641      0.00000
    356       5.8899      0.00000
    357       5.9638      0.00000
    358       6.0150      0.00000
```

The mean potential at the atoms differs from the perfect cell's so that −0.012 eV is added to each, and the perfect cell's highest filled level, 3.142 eV, is taken away. The shares are from VASP's projections on the atoms.

| Spin | Band | Level (eV) | Filling | Atoms spanned | Largest shares |
|---|---|---|---|---|---|
| up | 353 | 1.56 | 1.00 | 4.8 | Hg89 44%, O11 5%, O54 4% |
| up | 354 | 2.49 | 0.00 | 20.2 | Ti62 8%, Ti71 8%, Ti70 7% |
| down | 352 | 0.02 | 1.00 | 26.7 | O44 8%, O20 6%, Pb90 6% |
| down | 353 | 2.08 | 0.00 | 6.8 | Hg89 37%, Hg87 5%, O11 4% |

E_defect − E_perfect = −1360.7086 − (−1357.6138) = −3.095 eV.

With the second sampling of k the same atoms gave this.

```
   1 F= -.13606379E+04 E0= -.13606379E+04  d E =-.279901E-46  mag=     1.0000
```

There the difference is −1360.6379 − (−1357.5574) = −3.080 eV. The error bar is √(0.014² + 0.001²), which is rounded to 0.02 eV.

Against the pure elements, with E_F = 0, E_f = −3.095 − (−3.410) = 0.32 ± 0.02 eV. It becomes 0.32 − (−1.57) = 1.88 eV when O-rich and 0.32 − (−1.20) = 1.51 eV when O-poor.

##### Charge −1

VASP printed this energy after each step of the relaxation, in eV, and then these last iterations.

```
   1 F= -.13534490E+04 E0= -.13534490E+04  d E =-.883699E-05  mag=    -0.0024
   1 F= -.13544051E+04 E0= -.13544051E+04  d E =-.135441E+04  mag=     0.0000
   2 F= -.13549184E+04 E0= -.13549184E+04  d E =-.135492E+04  mag=    -0.0000
   3 F= -.13550573E+04 E0= -.13550573E+04  d E =-.135506E+04  mag=     0.0000
   4 F= -.13552022E+04 E0= -.13552022E+04  d E =-.135520E+04  mag=    -0.0000
   5 F= -.13553194E+04 E0= -.13553194E+04  d E =-.135532E+04  mag=    -0.0000
   6 F= -.13554249E+04 E0= -.13554249E+04  d E =-.135542E+04  mag=    -0.0000
   7 F= -.13555717E+04 E0= -.13555717E+04  d E =-.135557E+04  mag=     0.0000
   8 F= -.13556313E+04 E0= -.13556313E+04  d E =-.135563E+04  mag=     0.0000
   9 F= -.13556668E+04 E0= -.13556668E+04  d E =-.135567E+04  mag=    -0.0000
  10 F= -.13556783E+04 E0= -.13556783E+04  d E =-.135568E+04  mag=    -0.0000
  11 F= -.13556892E+04 E0= -.13556892E+04  d E =-.135569E+04  mag=     0.0000
  12 F= -.13556928E+04 E0= -.13556928E+04  d E =-.135569E+04  mag=    -0.0000
  13 F= -.13556985E+04 E0= -.13556985E+04  d E =-.135570E+04  mag=     0.0000
  14 F= -.13557002E+04 E0= -.13557002E+04  d E =-.135570E+04  mag=    -0.0000
  15 F= -.13557019E+04 E0= -.13557019E+04  d E =-.135570E+04  mag=    -0.0000
  16 F= -.13557019E+04 E0= -.13557019E+04  d E =-.135570E+04  mag=     0.0000
  17 F= -.13557030E+04 E0= -.13557030E+04  d E =-.135570E+04  mag=     0.0000
   1 F= -.13557029E+04 E0= -.13557029E+04  d E =-.341622E-27  mag=     0.0000

       N       E                     dE             d eps       ncg     rms          rms(c)
...
DAV:   5    -0.135570359539E+04    0.16323E-02   -0.23653E-02  1808   0.406E-01    0.329E-01
DAV:   6    -0.135570298872E+04    0.60667E-03   -0.17797E-02  1680   0.262E-01    0.163E-01
DAV:   7    -0.135570308020E+04   -0.91481E-04   -0.21518E-03  1616   0.130E-01    0.122E-01
DAV:   8    -0.135570285837E+04    0.22183E-03   -0.72108E-04  1168   0.969E-02    0.531E-02
DAV:   9    -0.135570298412E+04   -0.12575E-03   -0.20839E-03  1536   0.913E-02    0.852E-02
DAV:  10    -0.135570290001E+04    0.84107E-04   -0.24984E-04   832   0.487E-02
   1 F= -.13557029E+04 E0= -.13557029E+04  d E =-.341622E-27  mag=     0.0000

  free  energy   TOTEN  =     -1355.70290001 eV
  energy  without entropy=    -1355.70290001  energy(sigma->0) =    -1355.70290001
```

It has 2 electrons more than the nominal charges would give. It started from PET-MAD's structure, with the bonds round one or two ions bent to hold the extra charge, slightly shaken. In 19 steps F fell by 2.25 eV, E0 ended at −1355.7029 eV, and the largest force ended at 0.039 eV/Å. The cell's moment is 0.00 μB. The relaxation and the second sampling of k took 44 min of wall time on 16 CPU cores.

Its atoms are H 1, O 2 to 55, Ti 56 to 73, Sr 74 to 83, Hg 84 to 89 and Pb 90 to 91. These are the relaxed atoms nearest to the defect, and any others that moved far or hold much spin, with the moments that VASP found in their spheres.

| Atom | From the defect (Å) | Offset x, y, z (Å) | Moved (Å) | Moment (μB) |
|---|---|---|---|---|
| H1 (the defect's) | 0.00 | 0.00 0.00 0.00 |  | 0.00 |
| O12 | 1.02 | 1.01 0.04 −0.10 | 0.13 | 0.00 |
| Hg89 | 1.93 | −1.93 0.08 −0.06 | 0.31 | 0.00 |
| Ti56 | 2.36 | 1.18 −1.88 −0.82 | 0.20 | 0.00 |
| O32 | 2.40 | −0.29 −2.36 0.32 | 0.63 | 0.00 |
| Ti63 | 2.42 | 1.17 2.03 0.61 | 0.15 | 0.00 |
| O43 | 2.62 | −0.07 −1.32 −2.26 | 0.06 | 0.00 |
| O7 | 2.62 | −0.46 1.91 1.74 | 0.14 | 0.00 |
| O10 | 2.65 | −0.01 2.50 −0.87 | 0.10 | 0.00 |
| Hg85 | 2.87 | 1.16 −0.78 2.50 | 0.04 | 0.00 |
| Sr81 | 3.07 | 1.18 0.96 −2.66 | 0.06 | 0.00 |
| O54 | 3.09 | −1.56 −0.77 2.56 | 0.11 | 0.00 |
| O53 | 3.17 | 2.08 1.17 2.08 | 0.02 | 0.00 |
| O15 | 3.36 | −1.60 1.00 −2.77 | 0.10 | 0.00 |
| O11 | 3.92 | −2.92 2.51 −0.72 | 0.56 | 0.00 |
| O9 | 4.09 | 1.26 −3.52 −1.67 | 0.41 | 0.00 |

VASP's levels round the last filled one were these, in eV. The second spin's were the same.

```
 spin component 1
 k-point     1 :       0.2300   -0.2720   -0.3330
  band No.  band energies     occupation
    348       2.9676      1.00000
    349       2.9797      1.00000
    350       3.0126      1.00000
    351       3.0453      1.00000
    352       3.1775      1.00000
    353       4.7811      1.00000
    354       5.6382      0.00000
    355       5.8046      0.00000
    356       5.8788      0.00000
    357       5.9427      0.00000
    358       5.9692      0.00000
    359       6.0415      0.00000
```

The mean potential at the atoms differs from the perfect cell's so that −0.021 eV is added to each, and the perfect cell's highest filled level, 3.142 eV, is taken away. The shares are from VASP's projections on the atoms.

| Band | Level (eV) | Filling | Atoms spanned | Largest shares |
|---|---|---|---|---|
| 353 | 1.62 | 1.00 | 5.1 | Hg89 43%, O54 4%, O12 4% |
| 354 | 2.48 | 0.00 | 20.3 | Ti70 9%, Ti71 8%, Ti62 8% |

VASP's potentials at the atoms were these, in eV.

```
       1 -37.0365       2 -73.9096       3 -73.9371       4 -73.9850       5 -74.0326
       6 -74.3670       7 -74.1623       8 -73.9381       9 -74.0475      10 -73.9752
      11 -73.9723      12 -74.7216      13 -74.2026      14 -73.6692      15 -73.9329
      16 -73.8982      17 -73.8062      18 -73.7576      19 -73.8620      20 -73.8278
      21 -73.7912      22 -73.7335      23 -73.8648      24 -73.9079      25 -73.8606
      26 -74.1902      27 -74.1654      28 -74.2592      29 -73.8570      30 -73.9858
      31 -73.9828      32 -73.9348      33 -73.9835      34 -74.2330      35 -73.8307
      36 -73.8648      37 -73.9745      38 -74.1007      39 -73.9348      40 -74.3641
      41 -73.7457      42 -73.8106      43 -73.8284      44 -73.7194      45 -73.7815
      46 -73.7974      47 -73.7980      48 -73.8077      49 -73.8257      50 -73.8660
      51 -73.9172      52 -73.8471      53 -74.1726      54 -74.1484      55 -74.2582
      56 -58.1403      57 -58.0325      58 -58.0400      59 -57.9703      60 -58.1152
      61 -58.2303      62 -58.2989      63 -58.2470      64 -58.1126      65 -58.2505
      66 -58.0753      67 -57.9941      68 -57.9675      69 -58.1520      70 -58.3771
      71 -58.1956      72 -58.3066      73 -58.0878      74 -39.3711      75 -39.3990
      76 -39.4796      77 -39.4000      78 -39.2394      79 -39.3736      80 -39.4308
      81 -39.4926      82 -39.4434      83 -39.2168      84 -43.4362      85 -43.6610
      86 -43.4842      87 -43.3802      88 -43.6679      89 -42.4793      90 -98.3200
      91 -98.2355
```

The point-charge model gives +0.013 eV for the images. Beyond 4.32 Å the 60 far atoms' potentials differ from the model's by −0.029 V, with a scatter of 0.062 V. So E_corr = 0.013 − (−1)(−0.029) = −0.016 eV.

E_defect − E_perfect = −1355.7029 − (−1357.6138) = 1.911 eV.

With the second sampling of k the same atoms gave this.

```
   1 F= -.13555298E+04 E0= -.13555298E+04  d E =-.847986E-12  mag=     0.0000
```

There the difference is −1355.5298 − (−1357.5574) = 2.028 eV. The error bar is √(0.117² + 0.062² + 0.001²), which is rounded to 0.13 eV.

Against the pure elements, with E_F = 0, E_f = 1.911 + (−0.016) − (−3.410) + (−1)(2.666) = 2.64 ± 0.13 eV. It becomes 2.64 − (−1.57) = 4.21 eV when O-rich and 2.64 − (−1.20) = 3.84 eV when O-poor.

##### Charge −1, another start, started in void 2, away from the host's anions

VASP printed this energy after each step of the relaxation, in eV, and then these last iterations.

```
   1 F= -.13529884E+04 E0= -.13529884E+04  d E =-.421751E-37
   1 F= -.13536850E+04 E0= -.13536850E+04  d E =-.135368E+04
   2 F= -.13539898E+04 E0= -.13539898E+04  d E =-.135399E+04
   3 F= -.13542571E+04 E0= -.13542571E+04  d E =-.135426E+04
   4 F= -.13545892E+04 E0= -.13545892E+04  d E =-.135459E+04
   5 F= -.13547191E+04 E0= -.13547191E+04  d E =-.135472E+04
   6 F= -.13549163E+04 E0= -.13549163E+04  d E =-.135492E+04
   7 F= -.13549293E+04 E0= -.13549293E+04  d E =-.135493E+04
   8 F= -.13550237E+04 E0= -.13550237E+04  d E =-.135502E+04
   9 F= -.13550559E+04 E0= -.13550559E+04  d E =-.135506E+04
  10 F= -.13551043E+04 E0= -.13551043E+04  d E =-.135510E+04
  11 F= -.13551079E+04 E0= -.13551079E+04  d E =-.135511E+04
  12 F= -.13551619E+04 E0= -.13551619E+04  d E =-.135516E+04
  13 F= -.13551984E+04 E0= -.13551984E+04  d E =-.135520E+04
  14 F= -.13552401E+04 E0= -.13552401E+04  d E =-.135524E+04
  15 F= -.13552647E+04 E0= -.13552647E+04  d E =-.135526E+04
  16 F= -.13552757E+04 E0= -.13552757E+04  d E =-.135528E+04
  17 F= -.13552797E+04 E0= -.13552797E+04  d E =-.135528E+04
  18 F= -.13552838E+04 E0= -.13552838E+04  d E =-.135528E+04
  19 F= -.13552853E+04 E0= -.13552853E+04  d E =-.135529E+04
   1 F= -.13552864E+04 E0= -.13552864E+04  d E =-.421838E-12

       N       E                     dE             d eps       ncg     rms          rms(c)
...
DAV:   2    -0.135531114107E+04    0.48855E-01   -0.38874E-01   784   0.205E+00    0.103E+00
DAV:   3    -0.135528792228E+04    0.23219E-01   -0.84758E-02   984   0.991E-01    0.446E-01
DAV:   4    -0.135528760541E+04    0.31687E-03   -0.53668E-02   976   0.566E-01    0.339E-01
DAV:   5    -0.135528645734E+04    0.11481E-02   -0.10249E-02  1112   0.268E-01    0.202E-01
DAV:   6    -0.135528653503E+04   -0.77687E-04   -0.78674E-03   832   0.185E-01    0.127E-01
DAV:   7    -0.135528638719E+04    0.14784E-03   -0.10568E-03   632   0.108E-01
   1 F= -.13552864E+04 E0= -.13552864E+04  d E =-.421838E-12

  free  energy   TOTEN  =     -1355.28638719 eV
  energy  without entropy=    -1355.28638719  energy(sigma->0) =    -1355.28638719
```

It has 2 electrons more than the nominal charges would give. It started from the perfect crystal's positions, slightly shaken. In 21 steps F fell by 2.30 eV, E0 ended at −1355.2864 eV, and the largest force ended at 0.046 eV/Å. Its electrons are even in number, and this run had no unpaired spins. The relaxation and the second sampling of k took 26 min of wall time on 16 CPU cores.

Its atoms are H 1, O 2 to 55, Ti 56 to 73, Sr 74 to 83, Hg 84 to 89 and Pb 90 to 91. These are the relaxed atoms nearest to the defect, and any others that moved far.

| Atom | From the defect (Å) | Offset x, y, z (Å) | Moved (Å) |
|---|---|---|---|
| H1 (the defect's) | 0.00 | 0.00 0.00 0.00 |  |
| Hg89 | 1.58 | 1.58 0.03 −0.02 | 0.38 |
| O39 | 1.75 | −1.74 0.11 −0.21 | 0.17 |
| O26 | 2.46 | −0.61 1.09 2.12 | 0.05 |
| Ti65 | 2.48 | −1.55 −1.77 −0.78 | 0.06 |
| O35 | 2.51 | −0.14 −1.51 −2.00 | 0.17 |
| Ti72 | 2.53 | −1.54 1.92 0.60 | 0.07 |
| O11 | 2.54 | −0.12 2.45 −0.64 | 0.57 |
| O40 | 2.61 | −0.32 −2.49 0.70 | 0.10 |
| O54 | 2.98 | 1.25 −0.82 2.57 | 0.08 |
| Hg88 | 3.05 | −1.52 −0.83 2.51 | 0.04 |
| O15 | 3.09 | 1.21 0.95 −2.69 | 0.12 |
| Sr76 | 3.19 | −1.49 0.96 −2.65 | 0.03 |
| Ti70 | 3.44 | 1.22 −2.64 1.84 | 0.02 |
| O32 | 3.49 | 2.49 −2.42 0.40 | 0.62 |
| O33 | 4.12 | −1.31 3.62 1.47 | 0.31 |
| O9 | 5.07 | 1.29 4.64 −1.57 | 0.37 |

VASP's levels round the last filled one were these, in eV.

```
 k-point     1 :       0.2300   -0.2720   -0.3330
  band No.  band energies     occupation
    348       2.9713      2.00000
    349       2.9946      2.00000
    350       3.0233      2.00000
    351       3.0552      2.00000
    352       3.1775      2.00000
    353       3.8729      2.00000
    354       5.6480      0.00000
    355       5.7651      0.00000
    356       5.8845      0.00000
    357       5.9253      0.00000
    358       5.9658      0.00000
    359       6.0260      0.00000
```

The mean potential at the atoms differs from the perfect cell's so that −0.023 eV is added to each, and the perfect cell's highest filled level, 3.142 eV, is taken away. The shares are from VASP's projections on the atoms.

| Band | Level (eV) | Filling | Atoms spanned | Largest shares |
|---|---|---|---|---|
| 353 | 0.71 | 1.00 | 6.7 | Hg89 35%, O39 12%, H1 8% |
| 354 | 2.48 | 0.00 | 22.9 | Ti70 8%, Ti62 7%, Ti71 7% |

VASP's potentials at the atoms were these, in eV.

```
       1 -34.4388       2 -73.8938       3 -73.9181       4 -73.9725       5 -74.0087
       6 -74.2301       7 -74.1594       8 -73.9484       9 -73.8651      10 -73.9894
      11 -73.9707      12 -74.1137      13 -74.2394      14 -73.6957      15 -73.8552
      16 -73.8611      17 -73.8403      18 -73.7405      19 -73.8240      20 -73.8346
      21 -73.7893      22 -73.7687      23 -73.8883      24 -73.8940      25 -73.8547
      26 -74.1453      27 -74.1312      28 -74.2677      29 -73.9015      30 -73.9250
      31 -73.9731      32 -73.8695      33 -74.0161      34 -74.1630      35 -73.8371
      36 -73.9132      37 -73.9239      38 -74.1673      39 -73.9488      40 -74.3293
      41 -73.8053      42 -73.8052      43 -73.8625      44 -73.7687      45 -73.7704
      46 -73.8232      47 -73.8169      48 -73.7877      49 -73.8039      50 -73.8363
      51 -73.8882      52 -73.8561      53 -74.2099      54 -74.0788      55 -74.2746
      56 -58.2164      57 -58.0258      58 -58.0250      59 -57.9957      60 -58.0896
      61 -58.2670      62 -58.2701      63 -58.3446      64 -58.1502      65 -58.2705
      66 -58.0688      67 -58.0111      68 -57.9827      69 -58.1342      70 -58.3280
      71 -58.1873      72 -58.3098      73 -58.0986      74 -39.3212      75 -39.3845
      76 -39.4867      77 -39.4164      78 -39.2380      79 -39.3377      80 -39.4252
      81 -39.5009      82 -39.4421      83 -39.1928      84 -43.4879      85 -43.6562
      86 -43.4731      87 -43.4407      88 -43.6570      89 -43.1523      90 -98.3165
      91 -98.2704
```

The point-charge model gives +0.013 eV for the images. Beyond 4.32 Å the 60 far atoms' potentials differ from the model's by −0.021 V, with a scatter of 0.052 V. So E_corr = 0.013 − (−1)(−0.021) = −0.009 eV.

E_defect − E_perfect = −1355.2864 − (−1357.6138) = 2.327 eV.

With the second sampling of k the same atoms gave this.

```
   1 F= -.13552156E+04 E0= -.13552156E+04  d E =-.515499E-11
```

There the difference is −1355.2156 − (−1357.5574) = 2.342 eV. The error bar is √(0.014² + 0.052² + 0.001²), which is rounded to 0.06 eV.

Against the pure elements, with E_F = 0, E_f = 2.327 + (−0.009) − (−3.410) + (−1)(2.666) = 3.06 ± 0.06 eV. It becomes 3.06 − (−1.57) = 4.63 eV when O-rich and 3.06 − (−1.20) = 4.26 eV when O-poor. The first start shown for this charge has a formation energy lower by 0.424 eV, and that one counts.

##### Its transition levels

Its lowest states cross where E_F = (2.64 − (−2.22))/2 = 2.43 eV, from +1 to −1.

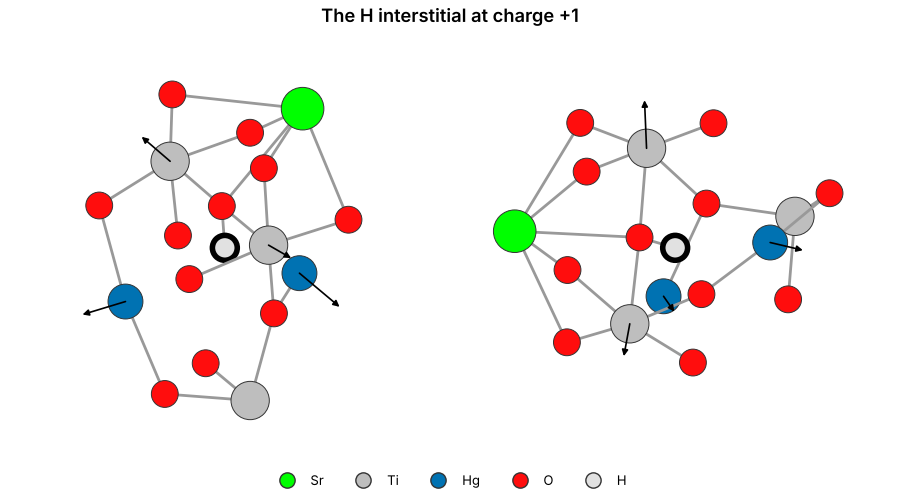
The relaxed atoms within 3.5 Å of the H interstitial at charge +1, in two views. The defect's own atom has a thick black ring. An arrow starts at an atom's new place and shows the move that brought it there, 6 times enlarged, where that is over 0.1 Å.

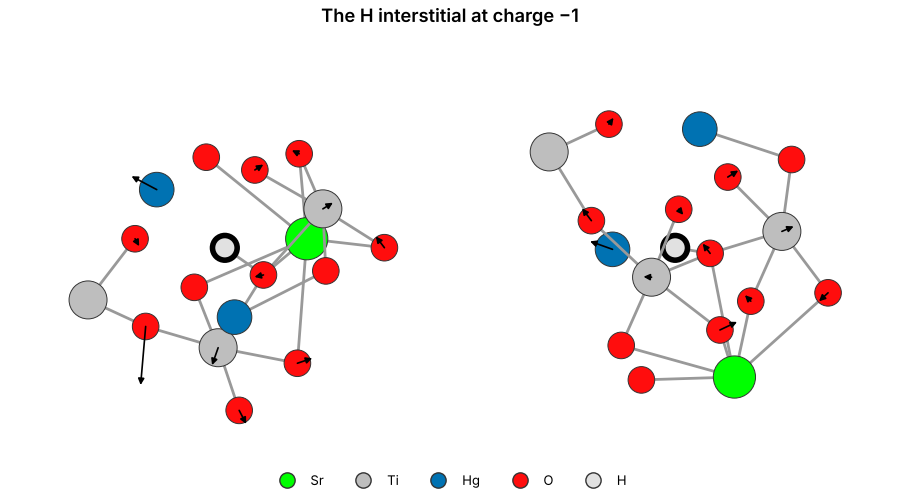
The relaxed atoms within 3.6 Å of the H interstitial at charge −1, in two views. The defect's own atom has a thick black ring. An arrow starts at an atom's new place and shows the move that brought it there, 2 times enlarged, where that is over 0.1 Å.

### All the dopants' energies

| Dopant | Charge | O-rich (eV) | O-poor (eV) | Error bar (eV) |
|---|---|---|---|---|
| Na-on-Hg substitute | +1 | −1.64 | −1.64 | 0.16 |
| Na-on-Hg substitute | 0 | −0.40 | −0.40 | 0.02 |
| Na-on-Hg substitute | −1 | 0.26 | 0.26 | 0.05 |
| La-on-Hg substitute | +1 | −2.66 | −3.03 | 0.04 |
| La-on-Hg substitute | 0 | 0.05 | −0.32 | 0.04 |
| La-on-Hg substitute | −1 | 2.62 | 2.25 | 0.21 |
| Ga-on-Ti substitute | +1 | −0.23 | 0.14 | 0.11 |
| Ga-on-Ti substitute | 0 | 0.99 | 1.36 | 0.03 |
| Ga-on-Ti substitute | −1 | 1.60 | 1.97 | 0.04 |
| Ag-on-Sr substitute | +1 | −0.69 | −0.30 | 0.12 |
| Ag-on-Sr substitute | 0 | 0.64 | 1.03 | 0.04 |
| Ag-on-Sr substitute | −1 | 1.60 | 1.99 | 0.03 |
| Nb-on-Ti substitute | +1 | −1.32 | −1.69 | 0.03 |
| Ag-on-Pb substitute | +1 | −0.38 | 0.01 | 0.09 |
| Ag-on-Pb substitute | 0 | 0.56 | 0.95 | 0.03 |
| Ag-on-Pb substitute | −1 | 1.55 | 1.94 | 0.03 |
| H interstitial | +1 | −0.65 | −1.02 | 0.04 |
| H interstitial | 0 | 1.88 | 1.51 | 0.02 |
| H interstitial | −1 | 4.21 | 3.84 | 0.13 |

These are for a Fermi level at the valence band's top. A value that stays negative at the crystal's own Fermi level means that the dopant would alloy with it, or form a compound that wasn't counted.

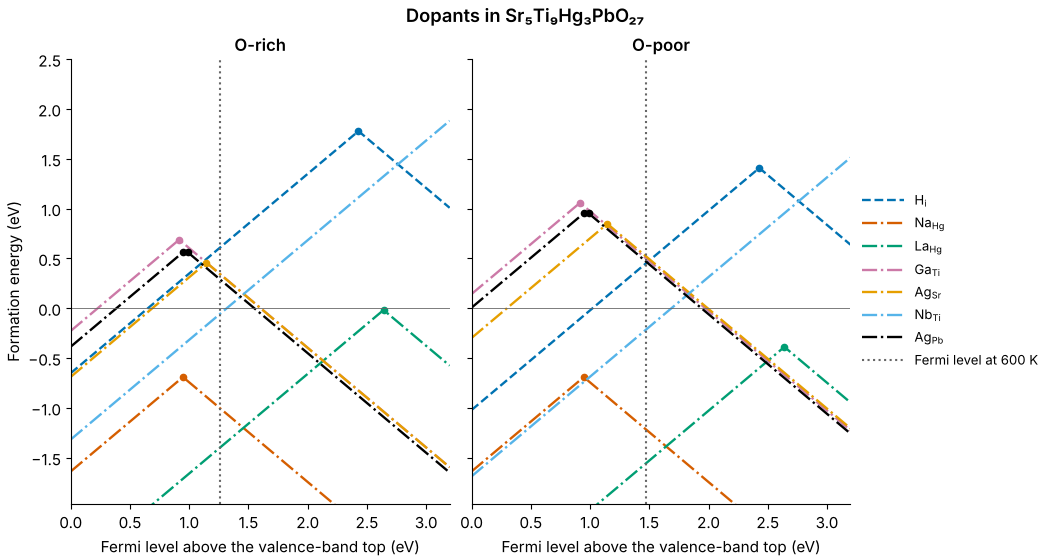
Each dopant's formation energy against the Fermi level, in the lowest of the charge states that gave an energy, under O-rich and O-poor conditions. A line's slope is the charge, and a dot is a transition level. Each dopant is as rich as its element and the binaries that were calculated allow, and its subscript is the site that it takes, or i between the sites. The dotted line is the Fermi level at which the undoped crystal is neutral at 600 K. Lines above 2.5 eV or below −2.0 eV are cut off.

| Dopant | Transition levels (eV above the valence band's top) |
|---|---|
| Na-on-Hg substitute | (+1/−1) at 0.95 ± 0.08 |
| La-on-Hg substitute | (+1/−1) at 2.64 ± 0.10 |
| Ga-on-Ti substitute | (+1/−1) at 0.92 ± 0.06 |
| Ag-on-Sr substitute | (+1/−1) at 1.15 ± 0.06 |
| Nb-on-Ti substitute | +1 throughout, of the charges tried |
| Ag-on-Pb substitute | (+1/0) at 0.95 ± 0.07; (0/−1) at 0.99 ± 0.05 |
| H interstitial | (+1/−1) at 2.43 ± 0.08; at −1 an electron is mainly on a host Hg |

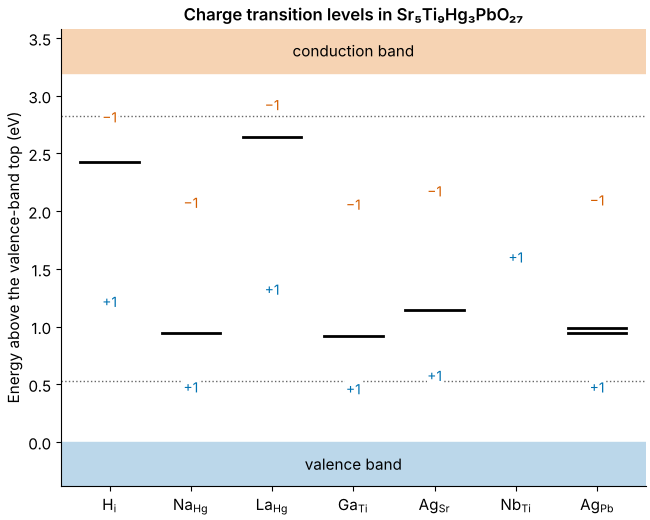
Each dopant's transition levels in the gap, as black bars, with the charge that it takes for a Fermi level between them. Only some charges were tried, so a level can be missing, most of all for a dear defect. One without a bar keeps one of those charges across the gap, and a range too narrow for a label has none. The band edges are HSE06's, and the dotted lines are those of r²SCAN+rVV10.

### What doping would give

For each dopant the neutrality of the crystal was solved again, with 1.0×10¹⁸ of its atoms per cm³ put in whether or not they would dissolve. The native defects reach equilibrium with them at 600 K, and all are then frozen and cooled to 300 K. Where native defects are cheap they take up a dopant's charge, and the carriers stay near the undoped crystal's, which has 1.1×10¹ holes and under 1 electrons per cm³ when O-rich and under 1 holes and under 1 electrons per cm³ when O-poor. Holes are taken to trap themselves, by 0.60 ± 0.04 eV with HSE06's edge, and those that have aren't counted as free.

| Dopant | Condition | Fermi level at 600 K (eV) | Commonest native defect (cm⁻³) | Fermi level at 300 K (eV) | Free holes (cm⁻³) | Free electrons (cm⁻³) | Self-trapped carriers (cm⁻³) | The sought free carrier, middle 68% of 150 draws from the error bars |
|---|---|---|---|---|---|---|---|---|
| Na-on-Hg substitute | O-rich | 1.20 | Sr-on-Hg antisite, 1.9×10²¹ | 1.14 | 3.0×10¹ | under 1 | 1.8×10¹² | holes, under 1 to 1.1×10² |
| Na-on-Hg substitute | O-poor | 1.25 | Sr-on-Hg antisite, 1.9×10²¹ | 1.16 | 1.3×10¹ | under 1 | 7.6×10¹¹ | holes, under 1 to 2.1×10¹ |
| La-on-Hg substitute | O-rich | 1.31 | Sr-on-Hg antisite, 1.9×10²¹ | 1.19 | 3.9×10⁰ | under 1 | 2.3×10¹¹ | electrons, under 1 |
| La-on-Hg substitute | O-poor | 1.68 | Sr-on-Hg antisite, 1.9×10²¹ | 1.32 | under 1 | under 1 | 1.8×10⁹ | electrons, under 1 to 3.3×10² |
| Ga-on-Ti substitute | O-rich | 1.20 | Sr-on-Hg antisite, 1.9×10²¹ | 1.14 | 3.0×10¹ | under 1 | 1.8×10¹² | holes, under 1 to 1.3×10² |
| Ga-on-Ti substitute | O-poor | 1.25 | Sr-on-Hg antisite, 1.9×10²¹ | 1.16 | 1.3×10¹ | under 1 | 7.6×10¹¹ | holes, under 1 to 3.3×10¹ |
| Ag-on-Sr substitute | O-rich | 1.21 | Sr-on-Hg antisite, 1.9×10²¹ | 1.15 | 1.6×10¹ | under 1 | 9.5×10¹¹ | holes, under 1 to 1.3×10¹ |
| Ag-on-Sr substitute | O-poor | 1.25 | Sr-on-Hg antisite, 1.9×10²¹ | 1.18 | 6.5×10⁰ | under 1 | 3.9×10¹¹ | holes, under 1 to 4.2×10⁰ |
| Nb-on-Ti substitute | O-rich | 1.31 | Sr-on-Hg antisite, 1.9×10²¹ | 1.19 | 3.9×10⁰ | under 1 | 2.3×10¹¹ | electrons, under 1 |
| Nb-on-Ti substitute | O-poor | 1.68 | Sr-on-Hg antisite, 1.9×10²¹ | 1.32 | under 1 | under 1 | 1.8×10⁹ | electrons, under 1 to 7.3×10¹ |
| Ag-on-Pb substitute | O-rich | 1.20 | Sr-on-Hg antisite, 1.9×10²¹ | 1.14 | 3.0×10¹ | under 1 | 1.8×10¹² | holes, under 1 to 1.3×10² |
| Ag-on-Pb substitute | O-poor | 1.25 | Sr-on-Hg antisite, 1.9×10²¹ | 1.16 | 1.3×10¹ | under 1 | 7.7×10¹¹ | holes, under 1 to 2.1×10¹ |
| H interstitial | O-rich | 1.31 | Sr-on-Hg antisite, 1.9×10²¹ | 1.19 | 3.9×10⁰ | under 1 | 2.3×10¹¹ | electrons, under 1 |
| H interstitial | O-poor | 1.68 | Sr-on-Hg antisite, 1.9×10²¹ | 1.32 | under 1 | under 1 | 1.7×10⁹ | electrons, under 1 to 2.0×10² |

### Limits

Each dopant was tried on one site, from one start for each charge, or from two spin states for a second carrier on an anion or in a d shell, and all of hydrogen's charges started from its neutral structure, and −1 was also started in the void furthest from the anions, where it may have bonded to a cation. One that would rather sit elsewhere, or pair with a native defect, could compensate itself, and that wasn't tested. The error bars leave out the cell's size and the functional.
